# Simulated properties of KRbTa3AuO9, polymorph S25

The nominal charges in KRbTa3AuO9 are K +1, Rb +1, Ta +5, Au +1 and O -2. A structure search gave the polymorphs and their orderings their names. “The learned potential” is the interatomic potential of that search. Our DFT code, like VASP, is a plane-wave DFT code. These logs supplement a report on the compound, whose other calculations supply the inputs that aren't derived here.

S25, an ordered state, as relaxed in r²SCAN+rVV10 with no U, in fractional coordinates:
P-1; a 9.631, b 9.867, c 11.412, α 99.9, β 91.3, γ 117.5
K 2i 0.925 0.342 0.836
K 2i 0.252 0.684 0.911
Rb 2i 0.257 0.026 0.528
Rb 2i 0.423 0.332 0.827
Ta 2i 0.079 0.648 0.631
Ta 2i 0.270 0.039 0.034
Ta 2i 0.861 0.701 0.899
Ta 2i 0.393 0.291 0.304
Ta 2i 0.189 0.375 0.573
Ta 2i 0.500 0.979 0.767
Au 2i 0.686 0.300 0.604
Au 2i 0.992 0.053 0.734
O 2i 0.157 0.455 0.029
O 2i 0.532 0.806 0.849
O 2i 0.105 0.483 0.688
O 2i 0.689 0.102 0.878
O 2i 0.070 0.865 0.975
O 2i 0.031 0.335 0.239
O 2i 0.532 0.141 0.689
O 2i 0.155 0.223 0.661
O 2i 0.849 0.458 0.522
O 2i 0.825 0.888 0.807
O 2i 0.420 0.122 0.353
O 2i 0.016 0.748 0.525
O 2i 0.238 0.203 0.989
O 2i 0.661 0.593 0.793
O 2i 0.403 0.540 0.646
O 2i 0.380 0.018 0.902
O 2i 0.278 0.816 0.692
O 2i 0.289 0.313 0.440
Rb has 4 or 6 O at 2.61–3.08 Å; K has 4 or 7 O at 2.54–3.05 Å (uncounted ones from 3.10); Ta has 5 or 6 O at 1.81–2.28 Å, not counting any longer bonds; Au has 2 O at 2.01–2.03 Å.
By those neighbours, the Rb polyhedra share edges with one another and form isolated groups; the K polyhedra share edges with one another and form isolated groups; the Ta polyhedra share corners and edges with one another and form sheets; no two Au share an anion. All the bonds between cations and anions together form a three-dimensional network.

A calculation below may use another cell or other axes, or relax the structure again.

## Charges and bonding of KRbTa3AuO9 in polymorph S25

It is one ordered structure, in space group P-1.

Bader's analysis divides space at the surfaces across which the electron density has no gradient, so that each nucleus has a basin. The basins were found in the density of all electrons, rebuilt from the projector-augmented waves, with the weights of Yu and Trinkle in critic2. The smooth valence density was then added up in them, since a grid can't resolve the cusps at the nuclei.

The cell has 60 atoms, and these vectors in Å, which fix the axes x, y and z and all fractional coordinates: a₁ = (9.6313, 0.0216, -0.0051); a₂ = (-4.5710, 8.7443, 0.0052); a₃ = (-0.2532, -2.3525, 11.1637). The density is that of r²SCAN+rVV10 in VASP at 600 eV, on a 2×2×2 mesh of k-points, and is tabulated on a grid of 144×144×180 points.

```
       N       E                     dE             d eps       ncg     rms          rms(c)
DAV:   1    -0.127022786676E+04   -0.12702E+04   -0.25183E+01  8096   0.199E+01    0.163E+02
DAV:   2    -0.126925233818E+04    0.97553E+00   -0.49776E+00  8984   0.127E+01    0.978E+01
DAV:   3    -0.126917286111E+04    0.79477E-01   -0.15934E+00  9584   0.666E+00    0.954E+00
DAV:   4    -0.126914101163E+04    0.31849E-01   -0.42409E-01  9248   0.294E+00    0.778E+00
DAV:   5    -0.126912200847E+04    0.19003E-01   -0.15445E-01 10048   0.164E+00    0.466E+00
DAV:   6    -0.126911945854E+04    0.25499E-02   -0.26561E-02  9768   0.688E-01    0.264E+00
DAV:   7    -0.126912015339E+04   -0.69486E-03   -0.13680E-02 10080   0.564E-01    0.174E+00
DAV:   8    -0.126912074530E+04   -0.59191E-03   -0.40476E-03 10080   0.231E-01    0.221E+00
DAV:   9    -0.126912103451E+04   -0.28921E-03   -0.11862E-03 10072   0.121E-01    0.279E+00
DAV:  10    -0.126912113103E+04   -0.96522E-04   -0.43447E-04  9352   0.789E-02    0.276E+00
DAV:  11    -0.126912117083E+04   -0.39796E-04   -0.26262E-03  8824   0.268E-01    0.216E+00
DAV:  12    -0.126912056945E+04    0.60138E-03   -0.19075E-03  8912   0.133E-01    0.207E+00
DAV:  13    -0.126911998642E+04    0.58303E-03   -0.92190E-04  8960   0.137E-01    0.177E+00
DAV:  14    -0.126911987103E+04    0.11539E-03   -0.11690E-04  5952   0.555E-02    0.157E+00
DAV:  15    -0.126911972171E+04    0.14932E-03   -0.40396E-04  8016   0.713E-02    0.112E+00
DAV:  16    -0.126911969696E+04    0.24747E-04   -0.51915E-05  4184   0.387E-02    0.637E-01
DAV:  17    -0.126911964766E+04    0.49305E-04   -0.18363E-04  7272   0.617E-02    0.453E-01
DAV:  18    -0.126911964286E+04    0.47958E-05   -0.37943E-05  4304   0.326E-02
   1 F= -.12691196E+04 E0= -.12691196E+04  d E =-.174891E-58
```

This is critic2's table, with the atoms in order of atomic number. Volumes are in bohr³, each of 0.14818 Å³. The last column has the valence electrons in each basin, and the columns cp, ncp and mult, which label the sites, aren't used. Nor are Pop and Lap, the sums of the whole density and its Laplacian, which the cusps spoil.

```
* Integrated atomic properties
# Integrable properties 1 to 4
# Id   cp   ncp   Name  Z   mult     Volume            Pop             Lap          electrons
  1    1    1      O    8   --   1.35084996E+02  9.19090242E+00  4.75585617E+01  7.19425751E+00
  2    2    1      O    8   --   1.35084996E+02  9.19090242E+00  4.75585616E+01  7.19425751E+00
  3    3    2      O    8   --   9.55454931E+01  9.31480970E+00  1.65838762E+01  7.32104914E+00
  4    4    2      O    8   --   9.55454931E+01  9.31480970E+00  1.65838762E+01  7.32104914E+00
  5    5    3      O    8   --   9.45198538E+01  9.24056261E+00  6.41460670E+00  7.24784074E+00
  6    6    4      O    8   --   9.48440171E+01  9.24530446E+00  1.10018686E+01  7.24550639E+00
  7    7    3      O    8   --   9.45198538E+01  9.24056261E+00  6.41460670E+00  7.24784074E+00
  8    8    4      O    8   --   9.48440171E+01  9.24530446E+00  1.10018686E+01  7.24550639E+00
  9    9    5      O    8   --   9.94918514E+01  9.20433830E+00  2.37601873E+01  7.22104535E+00
  10   10   6      O    8   --   1.00756551E+02  9.22212209E+00  1.49229358E+01  7.21152191E+00
  11   11   5      O    8   --   9.94918514E+01  9.20433830E+00  2.37601873E+01  7.22104535E+00
  12   12   6      O    8   --   1.00756551E+02  9.22212209E+00  1.49229358E+01  7.21152191E+00
  13   13   7      O    8   --   1.00553529E+02  9.11879922E+00  8.44473334E+00  7.12242704E+00
  14   14   8      O    8   --   1.00018385E+02  9.15335785E+00  5.04942755E+00  7.12143380E+00
  15   15   9      O    8   --   7.78389339E+01  9.28601124E+00 -1.42471973E+01  7.23149469E+00
  16   16   10     O    8   --   7.94088111E+01  9.23398506E+00  7.35543934E+00  7.22328037E+00
  17   17   11     O    8   --   9.56152046E+01  9.19733455E+00  1.28202261E+01  7.21917368E+00
  18   18   12     O    8   --   9.52124307E+01  9.19077218E+00  2.91309591E+00  7.21559383E+00
  19   19   13     O    8   --   1.00663994E+02  9.29958779E+00 -1.45825187E+01  7.22981709E+00
  20   20   14     O    8   --   9.75317253E+01  9.21269536E+00  7.37084607E-01  7.22503721E+00
  21   21   15     O    8   --   1.10129141E+02  9.23207876E+00  6.57415912E+00  7.21140200E+00
  22   22   16     O    8   --   1.06598830E+02  9.21485131E+00 -1.48577686E+01  7.23322780E+00
  23   23   17     O    8   --   1.01608821E+02  9.19754219E+00 -1.44935986E+01  7.21696504E+00
  24   24   18     O    8   --   1.07078682E+02  9.22438036E+00  7.21974250E+00  7.21377850E+00
  25   25   8      O    8   --   1.00018385E+02  9.15335785E+00  5.04942756E+00  7.12143380E+00
  26   26   7      O    8   --   1.00553529E+02  9.11879922E+00  8.44473335E+00  7.12242704E+00
  27   27   10     O    8   --   7.94088111E+01  9.23398506E+00  7.35543934E+00  7.22328037E+00
  28   28   9      O    8   --   7.78389339E+01  9.28601124E+00 -1.42471973E+01  7.23149469E+00
  29   29   13     O    8   --   1.00663994E+02  9.29958779E+00 -1.45825186E+01  7.22981709E+00
  30   30   14     O    8   --   9.75317253E+01  9.21269536E+00  7.37084606E-01  7.22503721E+00
  31   31   11     O    8   --   9.56152046E+01  9.19733455E+00  1.28202262E+01  7.21917368E+00
  32   32   12     O    8   --   9.52124307E+01  9.19077218E+00  2.91309591E+00  7.21559383E+00
  33   33   17     O    8   --   1.01608821E+02  9.19754219E+00 -1.44935986E+01  7.21696504E+00
  34   34   18     O    8   --   1.07078682E+02  9.22438036E+00  7.21974249E+00  7.21377850E+00
  35   35   15     O    8   --   1.10129141E+02  9.23207876E+00  6.57415912E+00  7.21140200E+00
  36   36   16     O    8   --   1.06598830E+02  9.21485131E+00 -1.48577686E+01  7.23322780E+00
  37   37   19     K    19  --   1.24874058E+02  1.78172038E+01 -3.90698933E+01  8.15481619E+00
  38   38   19     K    19  --   1.24874058E+02  1.78172038E+01 -3.90698933E+01  8.15481619E+00
  39   39   20     K    19  --   1.29882378E+02  1.78914942E+01 -3.52475340E+01  8.14088393E+00
  40   40   20     K    19  --   1.29882378E+02  1.78914942E+01 -3.52475340E+01  8.14088393E+00
  41   41   21     Rb   37  --   1.60550097E+02  3.61622345E+01 -9.18995810E+00  8.14885548E+00
  42   42   22     Rb   37  --   1.87485297E+02  3.84721266E+01 -4.43610276E+00  8.12600053E+00
  43   43   22     Rb   37  --   1.87485297E+02  3.84721266E+01 -4.43610275E+00  8.12600053E+00
  44   44   21     Rb   37  --   1.60550097E+02  3.61622345E+01 -9.18995810E+00  8.14885548E+00
  45   45   23     Ta   73  --   6.44883108E+01  6.63570660E+01 -4.72687282E+00  1.00777980E+01
  46   46   24     Ta   73  --   6.35873296E+01  7.02892885E+01  1.75178710E+01  1.00565967E+01
  47   47   25     Ta   73  --   6.57892111E+01  1.09514985E+02 -3.92531236E+01  1.00878692E+01
  48   48   25     Ta   73  --   6.57892111E+01  1.09514985E+02 -3.92531236E+01  1.00878692E+01
  49   49   26     Ta   73  --   6.46033943E+01  6.69643253E+01 -1.16338553E+00  1.00449696E+01
  50   50   26     Ta   73  --   6.46033943E+01  6.69643253E+01 -1.16338553E+00  1.00449696E+01
  51   51   27     Ta   73  --   6.47551202E+01  8.35543321E+01  1.19761915E+01  1.00517414E+01
  52   52   28     Ta   73  --   6.47826960E+01  1.05764769E+02 -1.93716888E+01  1.00725092E+01
  53   53   24     Ta   73  --   6.35873296E+01  7.02892885E+01  1.75178710E+01  1.00565967E+01
  54   54   23     Ta   73  --   6.44883108E+01  6.63570660E+01 -4.72687282E+00  1.00777980E+01
  55   55   28     Ta   73  --   6.47826960E+01  1.05764769E+02 -1.93716888E+01  1.00725092E+01
  56   56   27     Ta   73  --   6.47551202E+01  8.35543321E+01  1.19761915E+01  1.00517414E+01
  57   57   29     Au   79  --   1.96086114E+02  7.81114446E+01 -9.92742508E+00  1.85602161E+01
  58   58   30     Au   79  --   1.96916644E+02  7.70682610E+01  1.97170599E+01  1.85728924E+01
  59   59   30     Au   79  --   1.96916644E+02  7.70682610E+01  1.97170599E+01  1.85728924E+01
  60   60   29     Au   79  --   1.96086114E+02  7.81114446E+01 -9.92742506E+00  1.85602161E+01
------------------------------------------------------------------------------------------------
  Sum                            6.35260380E+03  1.86789393E+03 -3.40882877E-11  5.20000002E+02
```

critic2 took 11.7 s, reading the grids included, with 16 threads (AMD EPYC).

The basins hold 520.000 of the cell's 520 valence electrons, and fill 941.36 of its 941.36 Å³. An atom's charge is the valence count that the calculation gives it, less the electrons N in its basin. Its radius is that of a sphere of the basin's volume.

| Site | Atoms | Fractional position | Valence | N | Charge (e) | Volume (Å³) | Radius (Å) |
| --- | --- | --- | --- | --- | --- | --- | --- |
| K1 | 2 | 0.925 0.342 0.836 | 9 | 8.155 | +0.845 | 18.50 | 1.64 |
| K2 | 2 | 0.252 0.684 0.911 | 9 | 8.141 | +0.859 | 19.25 | 1.66 |
| Rb1 | 2 | 0.257 0.026 0.528 | 9 | 8.149 | +0.851 | 23.79 | 1.78 |
| Rb2 | 2 | 0.423 0.332 0.827 | 9 | 8.126 | +0.874 | 27.78 | 1.88 |
| Ta1 | 2 | 0.079 0.648 0.631 | 13 | 10.078 | +2.922 | 9.56 | 1.32 |
| Ta2 | 2 | 0.270 0.039 0.034 | 13 | 10.057 | +2.943 | 9.42 | 1.31 |
| Ta3 | 2 | 0.861 0.701 0.899 | 13 | 10.088 | +2.912 | 9.75 | 1.33 |
| Ta4 | 2 | 0.393 0.291 0.304 | 13 | 10.045 | +2.955 | 9.57 | 1.32 |
| Ta5 | 2 | 0.189 0.375 0.573 | 13 | 10.052 | +2.948 | 9.60 | 1.32 |
| Ta6 | 2 | 0.500 0.979 0.767 | 13 | 10.072 | +2.928 | 9.60 | 1.32 |
| Au1 | 2 | 0.686 0.300 0.604 | 19 | 18.560 | +0.440 | 29.06 | 1.91 |
| Au2 | 2 | 0.992 0.053 0.734 | 19 | 18.573 | +0.427 | 29.18 | 1.91 |
| O1 | 2 | 0.157 0.455 0.029 | 6 | 7.194 | -1.194 | 20.02 | 1.68 |
| O2 | 2 | 0.532 0.806 0.849 | 6 | 7.321 | -1.321 | 14.16 | 1.50 |
| O3 | 2 | 0.105 0.483 0.688 | 6 | 7.248 | -1.248 | 14.01 | 1.50 |
| O4 | 2 | 0.689 0.102 0.878 | 6 | 7.245 | -1.245 | 14.05 | 1.50 |
| O5 | 2 | 0.070 0.865 0.975 | 6 | 7.221 | -1.221 | 14.74 | 1.52 |
| O6 | 2 | 0.031 0.335 0.239 | 6 | 7.212 | -1.212 | 14.93 | 1.53 |
| O7 | 2 | 0.532 0.141 0.689 | 6 | 7.122 | -1.122 | 14.90 | 1.53 |
| O8 | 2 | 0.155 0.223 0.661 | 6 | 7.121 | -1.121 | 14.82 | 1.52 |
| O9 | 2 | 0.849 0.458 0.522 | 6 | 7.231 | -1.231 | 11.53 | 1.40 |
| O10 | 2 | 0.825 0.888 0.807 | 6 | 7.223 | -1.223 | 11.77 | 1.41 |
| O11 | 2 | 0.420 0.122 0.353 | 6 | 7.219 | -1.219 | 14.17 | 1.50 |
| O12 | 2 | 0.016 0.748 0.525 | 6 | 7.216 | -1.216 | 14.11 | 1.50 |
| O13 | 2 | 0.238 0.203 0.989 | 6 | 7.230 | -1.230 | 14.92 | 1.53 |
| O14 | 2 | 0.661 0.593 0.793 | 6 | 7.225 | -1.225 | 14.45 | 1.51 |
| O15 | 2 | 0.403 0.540 0.646 | 6 | 7.211 | -1.211 | 16.32 | 1.57 |
| O16 | 2 | 0.380 0.018 0.902 | 6 | 7.233 | -1.233 | 15.80 | 1.56 |
| O17 | 2 | 0.278 0.816 0.692 | 6 | 7.217 | -1.217 | 15.06 | 1.53 |
| O18 | 2 | 0.289 0.313 0.440 | 6 | 7.214 | -1.214 | 15.87 | 1.56 |

For an error bar the charges were found again in r²SCAN with lighter settings: 500 eV, a 1×1×1 mesh, a grid of 120×120×144 points and no rVV10.

```
* Integrated atomic properties
# Integrable properties 1 to 4
# Id   cp   ncp   Name  Z   mult     Volume            Pop             Lap          electrons
  1    1    1      O    8   --   1.34933584E+02  9.22309426E+00  7.63025445E-01  7.19246788E+00
  2    2    1      O    8   --   1.34933584E+02  9.22309426E+00  7.63025445E-01  7.19246788E+00
  3    3    2      O    8   --   9.53651601E+01  9.35668696E+00 -2.57035813E+00  7.32186300E+00
  4    4    2      O    8   --   9.53651601E+01  9.35668696E+00 -2.57035813E+00  7.32186300E+00
  5    5    3      O    8   --   9.42914443E+01  9.27816506E+00 -5.88061662E+00  7.24607718E+00
  6    6    4      O    8   --   9.47440972E+01  9.18318023E+00  2.79247241E-01  7.24488171E+00
  7    7    3      O    8   --   9.42914443E+01  9.27816506E+00 -5.88061662E+00  7.24607718E+00
  8    8    4      O    8   --   9.47440972E+01  9.18318023E+00  2.79247239E-01  7.24488171E+00
  9    9    5      O    8   --   9.95008965E+01  9.16178222E+00  1.00207170E+00  7.22002435E+00
  10   10   6      O    8   --   1.00574277E+02  9.15679295E+00 -1.49057638E+01  7.20926922E+00
  11   11   5      O    8   --   9.95008965E+01  9.16178222E+00  1.00207170E+00  7.22002435E+00
  12   12   6      O    8   --   1.00574277E+02  9.15679295E+00 -1.49057638E+01  7.20926922E+00
  13   13   7      O    8   --   1.00480314E+02  9.17328442E+00  2.28793101E-01  7.12149225E+00
  14   14   8      O    8   --   9.99096804E+01  9.13182131E+00  9.66008702E-01  7.12054703E+00
  15   15   9      O    8   --   7.78122098E+01  9.45065222E+00  1.55806359E+00  7.23345732E+00
  16   16   10     O    8   --   7.94055303E+01  9.19592238E+00  2.80144352E+00  7.22501681E+00
  17   17   11     O    8   --   9.55137345E+01  9.19417383E+00 -2.24433394E+01  7.21735391E+00
  18   18   12     O    8   --   9.52333681E+01  9.19646214E+00  1.27072145E+00  7.21452308E+00
  19   19   13     O    8   --   1.00392464E+02  9.16841872E+00 -8.99842208E+00  7.22782956E+00
  20   20   14     O    8   --   9.75202075E+01  9.27689546E+00  4.23957754E+00  7.22409732E+00
  21   21   15     O    8   --   1.10122287E+02  9.22535488E+00  6.87287904E-01  7.21000224E+00
  22   22   16     O    8   --   1.06389016E+02  9.24061012E+00 -1.37738757E+01  7.23203566E+00
  23   23   17     O    8   --   1.01501757E+02  9.16957736E+00 -3.89449591E+00  7.21547749E+00
  24   24   18     O    8   --   1.06889214E+02  9.17614024E+00 -1.44202572E+01  7.21155844E+00
  25   25   8      O    8   --   9.99096804E+01  9.13182131E+00  9.66008703E-01  7.12054703E+00
  26   26   7      O    8   --   1.00480314E+02  9.17328442E+00  2.28793102E-01  7.12149225E+00
  27   27   10     O    8   --   7.94055303E+01  9.19592238E+00  2.80144352E+00  7.22501681E+00
  28   28   9      O    8   --   7.78122098E+01  9.45065222E+00  1.55806359E+00  7.23345732E+00
  29   29   13     O    8   --   1.00392464E+02  9.16841872E+00 -8.99842208E+00  7.22782956E+00
  30   30   14     O    8   --   9.75202075E+01  9.27689546E+00  4.23957754E+00  7.22409732E+00
  31   31   11     O    8   --   9.55137345E+01  9.19417383E+00 -2.24433394E+01  7.21735391E+00
  32   32   12     O    8   --   9.52333681E+01  9.19646214E+00  1.27072145E+00  7.21452308E+00
  33   33   17     O    8   --   1.01501757E+02  9.16957736E+00 -3.89449591E+00  7.21547749E+00
  34   34   18     O    8   --   1.06889214E+02  9.17614024E+00 -1.44202572E+01  7.21155844E+00
  35   35   15     O    8   --   1.10122287E+02  9.22535488E+00  6.87287903E-01  7.21000224E+00
  36   36   16     O    8   --   1.06389016E+02  9.24061012E+00 -1.37738757E+01  7.23203566E+00
  37   37   19     K    19  --   1.25048201E+02  1.81420750E+01 -2.03323061E+00  8.15444338E+00
  38   38   19     K    19  --   1.25048201E+02  1.81420750E+01 -2.03323061E+00  8.15444338E+00
  39   39   20     K    19  --   1.29945339E+02  1.93326858E+01  6.68735490E-01  8.14025113E+00
  40   40   20     K    19  --   1.29945339E+02  1.93326858E+01  6.68735490E-01  8.14025113E+00
  41   41   21     Rb   37  --   1.60612043E+02  4.16249274E+01  7.49747469E+00  8.14741210E+00
  42   42   22     Rb   37  --   1.88018755E+02  4.12200765E+01  1.07026109E+01  8.12531815E+00
  43   43   22     Rb   37  --   1.88018755E+02  4.12200765E+01  1.07026109E+01  8.12531815E+00
  44   44   21     Rb   37  --   1.60612043E+02  4.16249274E+01  7.49747469E+00  8.14741210E+00
  45   45   23     Ta   73  --   6.46819214E+01  6.59835529E+01  7.64784258E+00  1.00821599E+01
  46   46   24     Ta   73  --   6.38191621E+01  6.58832765E+01  9.34709728E+00  1.00599911E+01
  47   47   25     Ta   73  --   6.61166606E+01  6.58038396E+01  1.13115944E+00  1.00938696E+01
  48   48   25     Ta   73  --   6.61166606E+01  6.58038396E+01  1.13115944E+00  1.00938696E+01
  49   49   26     Ta   73  --   6.48336581E+01  7.40604601E+01  2.86342664E+01  1.00487734E+01
  50   50   26     Ta   73  --   6.48336581E+01  7.40604601E+01  2.86342664E+01  1.00487734E+01
  51   51   27     Ta   73  --   6.50343277E+01  6.39982296E+01 -2.69947400E+00  1.00565580E+01
  52   52   28     Ta   73  --   6.50233124E+01  6.38169590E+01  1.19504780E+00  1.00759839E+01
  53   53   24     Ta   73  --   6.38191621E+01  6.58832765E+01  9.34709728E+00  1.00599911E+01
  54   54   23     Ta   73  --   6.46819214E+01  6.59835529E+01  7.64784258E+00  1.00821599E+01
  55   55   28     Ta   73  --   6.50233124E+01  6.38169590E+01  1.19504780E+00  1.00759839E+01
  56   56   27     Ta   73  --   6.50343277E+01  6.39982296E+01 -2.69947400E+00  1.00565580E+01
  57   57   29     Au   79  --   1.95904800E+02  8.03847305E+01  8.02552303E+00  1.85579852E+01
  58   58   30     Au   79  --   1.96684479E+02  7.36094211E+01  2.97383563E+00  1.85692799E+01
  59   59   30     Au   79  --   1.96684479E+02  7.36094211E+01  2.97383563E+00  1.85692799E+01
  60   60   29     Au   79  --   1.95904800E+02  8.03847305E+01  8.02552303E+00  1.85579852E+01
------------------------------------------------------------------------------------------------
  Sum                            6.35260380E+03  1.67963850E+03  1.80548909E-11  5.20000000E+02
```

critic2 took 5.7 s, reading the grids included, with 16 threads (AMD EPYC).

Then they were found with those settings in the hybrid HSE06.

```
       N       E                     dE             d eps       ncg     rms          rms(c)
DAV:   1    -0.624757304013E+03   -0.62476E+03   -0.14806E+01   848   0.147E+01    0.281E+02
DAV:   2    -0.624961375226E+03   -0.20407E+00   -0.19607E+00  1168   0.519E+00    0.342E+02
DAV:   3    -0.624932827480E+03    0.28548E-01   -0.27168E-01  1152   0.209E+00    0.321E+02
DAV:   4    -0.624926828260E+03    0.59992E-02   -0.63732E-02  1072   0.866E-01    0.267E+02
DAV:   5    -0.624930648658E+03   -0.38204E-02   -0.24217E-02   912   0.494E-01    0.219E+02
DAV:   6    -0.624935397526E+03   -0.47489E-02   -0.10251E-02   752   0.346E-01    0.175E+02
DAV:   7    -0.624939180272E+03   -0.37827E-02   -0.48944E-03   608   0.326E-01    0.139E+02
DAV:   8    -0.624941894815E+03   -0.27145E-02   -0.34056E-03   496   0.286E-01    0.109E+02
DAV:   9    -0.624943810323E+03   -0.19155E-02   -0.28057E-03   432   0.317E-01    0.851E+01
DAV:  10    -0.624945100076E+03   -0.12898E-02   -0.24631E-03   448   0.295E-01    0.683E+01
DAV:  11    -0.624946224770E+03   -0.11247E-02   -0.43078E-03   480   0.304E-01    0.586E+01
DAV:  12    -0.624946986274E+03   -0.76150E-03   -0.15370E-03   432   0.236E-01    0.458E+01
DAV:  13    -0.624947441574E+03   -0.45530E-03   -0.88643E-04   400   0.236E-01    0.355E+01
DAV:  14    -0.624947750093E+03   -0.30852E-03   -0.80783E-04   400   0.212E-01
   1 F= -.62494775E+03 E0= -.62494775E+03  d E =-.152129E-84
```

```
* Integrated atomic properties
# Integrable properties 1 to 4
# Id   cp   ncp   Name  Z   mult     Volume            Pop             Lap          electrons
  1    1    1      O    8   --   1.35104449E+02  9.23939909E+00  6.99042622E-01  7.20727165E+00
  2    2    1      O    8   --   1.35104342E+02  9.23939666E+00  6.98994312E-01  7.20727208E+00
  3    3    2      O    8   --   9.53140085E+01  9.37306796E+00 -2.49768673E+00  7.33755650E+00
  4    4    2      O    8   --   9.53141301E+01  9.37306872E+00 -2.49763563E+00  7.33755485E+00
  5    5    3      O    8   --   9.43895457E+01  9.29592171E+00 -5.82498284E+00  7.26351309E+00
  6    6    4      O    8   --   9.48343466E+01  9.20099066E+00  7.57806105E-01  7.26172410E+00
  7    7    3      O    8   --   9.43895702E+01  9.29592129E+00 -5.82511728E+00  7.26351254E+00
  8    8    4      O    8   --   9.48343591E+01  9.20099373E+00  7.57751471E-01  7.26172611E+00
  9    9    5      O    8   --   9.97216265E+01  9.18036070E+00  9.99959217E-01  7.23786610E+00
  10   10   6      O    8   --   1.00823857E+02  9.17545566E+00 -1.44945989E+01  7.22759088E+00
  11   11   5      O    8   --   9.97216995E+01  9.18035880E+00  9.99957774E-01  7.23786534E+00
  12   12   6      O    8   --   1.00824027E+02  9.17545921E+00 -1.44944381E+01  7.22759355E+00
  13   13   7      O    8   --   1.00974708E+02  9.19346314E+00  3.32834665E-01  7.14227666E+00
  14   14   8      O    8   --   1.00374988E+02  9.15168299E+00  8.93008191E-01  7.14101395E+00
  15   15   9      O    8   --   7.80771974E+01  9.47084013E+00  1.82428033E+00  7.25413572E+00
  16   16   10     O    8   --   7.96827730E+01  9.21738262E+00  3.01761432E+00  7.24632794E+00
  17   17   11     O    8   --   9.58298402E+01  9.21340296E+00 -2.24305725E+01  7.23691032E+00
  18   18   12     O    8   --   9.55686695E+01  9.21599137E+00  1.51197043E+00  7.23457071E+00
  19   19   13     O    8   --   1.00542246E+02  9.18708546E+00 -8.76383920E+00  7.24589286E+00
  20   20   14     O    8   --   9.76834344E+01  9.29597474E+00  3.98375478E+00  7.24293689E+00
  21   21   15     O    8   --   1.10377322E+02  9.24371076E+00  7.03886990E-01  7.22863605E+00
  22   22   16     O    8   --   1.06560000E+02  9.25870120E+00 -1.37769691E+01  7.24934193E+00
  23   23   17     O    8   --   1.01788343E+02  9.18805021E+00 -3.91714440E+00  7.23400189E+00
  24   24   18     O    8   --   1.07250331E+02  9.19516556E+00 -1.60281966E+01  7.23120372E+00
  25   25   8      O    8   --   1.00374953E+02  9.15168053E+00  8.93077423E-01  7.14101247E+00
  26   26   7      O    8   --   1.00974588E+02  9.19346148E+00  3.32912061E-01  7.14227470E+00
  27   27   10     O    8   --   7.96827991E+01  9.21737904E+00  3.01761966E+00  7.24632649E+00
  28   28   9      O    8   --   7.80771806E+01  9.47083536E+00  1.82424283E+00  7.25413331E+00
  29   29   13     O    8   --   1.00542366E+02  9.18708864E+00 -8.76393349E+00  7.24589438E+00
  30   30   14     O    8   --   9.76833936E+01  9.29597190E+00  3.98383285E+00  7.24293531E+00
  31   31   11     O    8   --   9.58298570E+01  9.21340316E+00 -2.24305337E+01  7.23691068E+00
  32   32   12     O    8   --   9.55686284E+01  9.21599008E+00  1.51206958E+00  7.23456791E+00
  33   33   17     O    8   --   1.01788356E+02  9.18805028E+00 -3.91720710E+00  7.23400273E+00
  34   34   18     O    8   --   1.07250306E+02  9.19516611E+00 -1.60282159E+01  7.23120223E+00
  35   35   15     O    8   --   1.10377306E+02  9.24371104E+00  7.04164383E-01  7.22863732E+00
  36   36   16     O    8   --   1.06559986E+02  9.25870080E+00 -1.37768146E+01  7.24934055E+00
  37   37   19     K    19  --   1.25261744E+02  1.81387075E+01 -2.36421381E+00  8.15109759E+00
  38   38   19     K    19  --   1.25261733E+02  1.81387074E+01 -2.36420963E+00  8.15109651E+00
  39   39   20     K    19  --   1.30057659E+02  1.93298197E+01  7.08690331E-01  8.13640452E+00
  40   40   20     K    19  --   1.30057701E+02  1.93298188E+01  7.08606703E-01  8.13640481E+00
  41   41   21     Rb   37  --   1.60980449E+02  4.16222814E+01  8.55638917E+00  8.14626882E+00
  42   42   22     Rb   37  --   1.88500563E+02  4.12181971E+01  1.07260667E+01  8.12279614E+00
  43   43   22     Rb   37  --   1.88500456E+02  4.12180999E+01  1.07258261E+01  8.12279477E+00
  44   44   21     Rb   37  --   1.60980531E+02  4.16223238E+01  8.55620949E+00  8.14626855E+00
  45   45   23     Ta   73  --   6.43262032E+01  6.59372344E+01  7.83820498E+00  1.00356814E+01
  46   46   24     Ta   73  --   6.34753858E+01  6.58378617E+01  9.06266428E+00  1.00147379E+01
  47   47   25     Ta   73  --   6.57880121E+01  6.57615845E+01  8.63703713E-01  1.00516176E+01
  48   48   25     Ta   73  --   6.57880902E+01  6.57616120E+01  8.63814757E-01  1.00516210E+01
  49   49   26     Ta   73  --   6.44578274E+01  7.40146908E+01  2.87405108E+01  1.00025707E+01
  50   50   26     Ta   73  --   6.44577707E+01  7.40146845E+01  2.87405099E+01  1.00025704E+01
  51   51   27     Ta   73  --   6.46414793E+01  6.39516421E+01 -2.72619887E+00  1.00098039E+01
  52   52   28     Ta   73  --   6.46407984E+01  6.37706938E+01  1.18727516E+00  1.00296854E+01
  53   53   24     Ta   73  --   6.34753711E+01  6.58378582E+01  9.06272371E+00  1.00147391E+01
  54   54   23     Ta   73  --   6.43262613E+01  6.59372308E+01  7.83813458E+00  1.00356859E+01
  55   55   28     Ta   73  --   6.46408057E+01  6.37707042E+01  1.18728284E+00  1.00296863E+01
  56   56   27     Ta   73  --   6.46414848E+01  6.39516380E+01 -2.72625787E+00  1.00098030E+01
  57   57   29     Au   79  --   1.94256850E+02  8.03578259E+01  8.18858875E+00  1.85329812E+01
  58   58   30     Au   79  --   1.95017095E+02  7.35824195E+01  2.22777349E+00  1.85435840E+01
  59   59   30     Au   79  --   1.95017151E+02  7.35824303E+01  2.22800965E+00  1.85435845E+01
  60   60   29     Au   79  --   1.94256842E+02  8.03578405E+01  8.18900103E+00  1.85329831E+01
------------------------------------------------------------------------------------------------
  Sum                            6.35260380E+03  1.67963919E+03 -1.49977808E-11  5.20000001E+02
```

The error bar is the root of the sum of the squares of the two changes in each element's mean. It covers the settings and the choice between these two functionals, and not the choice of how to divide space.

| Element | First run (e) | Lighter settings (e) | HSE06 (e) | ± |
| --- | --- | --- | --- | --- |
| Rb | +0.863 | +0.864 | +0.865 | 0.002 |
| K | +0.852 | +0.853 | +0.856 | 0.004 |
| Ta | +2.935 | +2.930 | +2.976 | 0.046 |
| Au | +0.433 | +0.436 | +0.462 | 0.026 |
| O | -1.217 | -1.216 | -1.235 | 0.019 |

Hirshfeld's rule divides space otherwise. It shares the density at each point among the atoms in proportion to their free, neutral densities, and usually gives smaller charges. Here it was applied to the smooth valence density of the first run.

```
* Integrated atomic properties
# Integrable properties 1 to 4
# Id   cp   ncp   Name  Z   mult     Volume            Pop             Lap          electrons
  1    1    1      O    8   --   7.26283613E+01  8.38493562E+00 -1.98991315E+00  6.37836043E+00
  2    2    1      O    8   --   7.26283613E+01  8.38493562E+00 -1.98991315E+00  6.37836043E+00
  3    3    2      O    8   --   5.55187074E+01  8.33952286E+00 -2.59953776E+00  6.33885715E+00
  4    4    2      O    8   --   5.55187074E+01  8.33952286E+00 -2.59953776E+00  6.33885715E+00
  5    5    3      O    8   --   5.81356956E+01  8.35096862E+00 -2.34101505E+00  6.34808839E+00
  6    6    4      O    8   --   5.83295397E+01  8.35662423E+00 -2.32182622E+00  6.34699321E+00
  7    7    3      O    8   --   5.81356956E+01  8.35096862E+00 -2.34101505E+00  6.34808839E+00
  8    8    4      O    8   --   5.83295397E+01  8.35662423E+00 -2.32182622E+00  6.34699321E+00
  9    9    5      O    8   --   5.87848322E+01  8.29995497E+00 -2.37124718E+00  6.30430515E+00
  10   10   6      O    8   --   5.90151992E+01  8.31847194E+00 -2.36403930E+00  6.29507860E+00
  11   11   5      O    8   --   5.87848322E+01  8.29995497E+00 -2.37124718E+00  6.30430515E+00
  12   12   6      O    8   --   5.90151992E+01  8.31847194E+00 -2.36403930E+00  6.29507860E+00
  13   13   7      O    8   --   6.15010805E+01  8.32793676E+00 -2.00626343E+00  6.32195106E+00
  14   14   8      O    8   --   6.12472066E+01  8.36414765E+00 -2.02860860E+00  6.32243634E+00
  15   15   9      O    8   --   4.95545276E+01  8.34282651E+00 -2.54259982E+00  6.28274443E+00
  16   16   10     O    8   --   5.05547669E+01  8.30764061E+00 -2.49386352E+00  6.29161708E+00
  17   17   11     O    8   --   5.92552883E+01  8.32484058E+00 -2.26742130E+00  6.33536448E+00
  18   18   12     O    8   --   5.91265461E+01  8.31830310E+00 -2.29649367E+00  6.33136357E+00
  19   19   13     O    8   --   5.99757603E+01  8.41203730E+00 -2.31328222E+00  6.33073034E+00
  20   20   14     O    8   --   5.94755048E+01  8.33639453E+00 -2.29487214E+00  6.33734100E+00
  21   21   15     O    8   --   6.16564044E+01  8.33363243E+00 -2.37760507E+00  6.30083535E+00
  22   22   16     O    8   --   6.01346231E+01  8.29709674E+00 -2.41009627E+00  6.30458411E+00
  23   23   17     O    8   --   5.96292640E+01  8.29610911E+00 -2.37439030E+00  6.30400216E+00
  24   24   18     O    8   --   6.13123570E+01  8.33051549E+00 -2.35259836E+00  6.30774651E+00
  25   25   8      O    8   --   6.12472066E+01  8.36414765E+00 -2.02860860E+00  6.32243634E+00
  26   26   7      O    8   --   6.15010805E+01  8.32793676E+00 -2.00626343E+00  6.32195106E+00
  27   27   10     O    8   --   5.05547669E+01  8.30764061E+00 -2.49386352E+00  6.29161708E+00
  28   28   9      O    8   --   4.95545276E+01  8.34282651E+00 -2.54259982E+00  6.28274443E+00
  29   29   13     O    8   --   5.99757603E+01  8.41203730E+00 -2.31328222E+00  6.33073034E+00
  30   30   14     O    8   --   5.94755048E+01  8.33639453E+00 -2.29487214E+00  6.33734100E+00
  31   31   11     O    8   --   5.92552883E+01  8.32484058E+00 -2.26742130E+00  6.33536448E+00
  32   32   12     O    8   --   5.91265461E+01  8.31830310E+00 -2.29649367E+00  6.33136357E+00
  33   33   17     O    8   --   5.96292640E+01  8.29610911E+00 -2.37439030E+00  6.30400216E+00
  34   34   18     O    8   --   6.13123570E+01  8.33051549E+00 -2.35259836E+00  6.30774651E+00
  35   35   15     O    8   --   6.16564044E+01  8.33363243E+00 -2.37760507E+00  6.30083535E+00
  36   36   16     O    8   --   6.01346231E+01  8.29709674E+00 -2.41009627E+00  6.30458411E+00
  37   37   19     K    19  --   1.73230931E+02  1.84011383E+01  1.94301983E+00  8.72783207E+00
  38   38   19     K    19  --   1.73230931E+02  1.84011383E+01  1.94301983E+00  8.72783207E+00
  39   39   20     K    19  --   1.74291769E+02  1.84381643E+01  1.84118610E+00  8.67478218E+00
  40   40   20     K    19  --   1.74291769E+02  1.84381643E+01  1.84118610E+00  8.67478218E+00
  41   41   21     Rb   37  --   2.09538519E+02  3.67677004E+01  2.15820874E+00  8.74436985E+00
  42   42   22     Rb   37  --   2.34476831E+02  3.90055734E+01  1.92013098E+00  8.65156485E+00
  43   43   22     Rb   37  --   2.34476831E+02  3.90055734E+01  1.92013098E+00  8.65156485E+00
  44   44   21     Rb   37  --   2.09538519E+02  3.67677004E+01  2.15820874E+00  8.74436985E+00
  45   45   23     Ta   73  --   1.52412376E+02  6.85983809E+01  5.72165262E+00  1.23546967E+01
  46   46   24     Ta   73  --   1.53964691E+02  7.25369123E+01  5.70925464E+00  1.23396773E+01
  47   47   25     Ta   73  --   1.67124596E+02  1.11734138E+02  5.35696847E+00  1.23452607E+01
  48   48   25     Ta   73  --   1.67124596E+02  1.11734138E+02  5.35696847E+00  1.23452607E+01
  49   49   26     Ta   73  --   1.61331405E+02  6.92083534E+01  5.75624977E+00  1.23222243E+01
  50   50   26     Ta   73  --   1.61331405E+02  6.92083534E+01  5.75624977E+00  1.23222243E+01
  51   51   27     Ta   73  --   1.64230920E+02  8.57949447E+01  5.66252838E+00  1.23277752E+01
  52   52   28     Ta   73  --   1.59567006E+02  1.07993945E+02  5.43580357E+00  1.23384690E+01
  53   53   24     Ta   73  --   1.53964691E+02  7.25369123E+01  5.70925464E+00  1.23396773E+01
  54   54   23     Ta   73  --   1.52412376E+02  6.85983809E+01  5.72165262E+00  1.23546967E+01
  55   55   28     Ta   73  --   1.59567006E+02  1.07993945E+02  5.43580357E+00  1.23384690E+01
  56   56   27     Ta   73  --   1.64230920E+02  8.57949447E+01  5.66252838E+00  1.23277752E+01
  57   57   29     Au   79  --   1.80074112E+02  7.82356273E+01  1.21055245E-01  1.86901861E+01
  58   58   30     Au   79  --   1.80223079E+02  7.71901286E+01  1.19615006E-01  1.87007633E+01
  59   59   30     Au   79  --   1.80223079E+02  7.71901286E+01  1.19615006E-01  1.87007633E+01
  60   60   29     Au   79  --   1.80074112E+02  7.82356273E+01  1.21055244E-01  1.86901861E+01
------------------------------------------------------------------------------------------------
  Sum                            6.35260380E+03  1.86789393E+03 -3.24525323E-10  5.20000002E+02
```

critic2 took 27.8 s, reading the grids included, with 16 threads (AMD EPYC).

| Element | Valence | Mean N | Hirshfeld charge (e) | Bader charge (e) |
| --- | --- | --- | --- | --- |
| Rb | 9 | 8.698 | +0.302 | +0.863 |
| K | 9 | 8.701 | +0.299 | +0.852 |
| Ta | 13 | 12.338 | +0.662 | +2.935 |
| Au | 19 | 18.696 | +0.304 | +0.433 |
| O | 6 | 6.321 | -0.321 | -1.217 |

The nominal charges are oxidation states that were assumed with the composition, and not calculated, so they need not be this structure's. Against them the mean Bader charges are Rb +0.86 for +1 (86%), K +0.85 for +1 (85%), Ta +2.93 for +5 (59%), Au +0.43 for +1 (43%) and O -1.22 for -2 (61%).

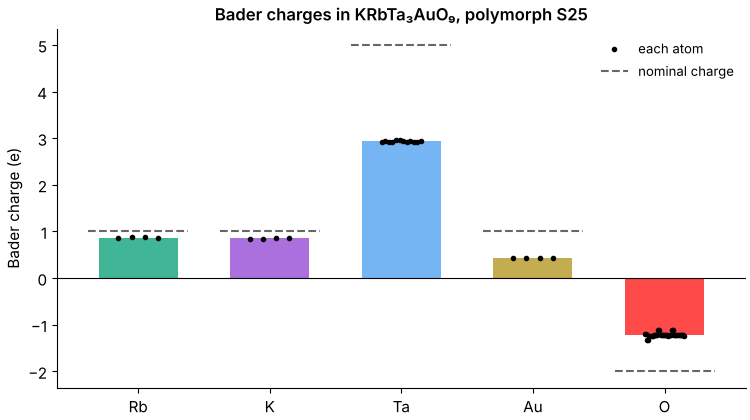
The Bader charge of each atom (dots) and each element's mean (bars), with the assumed nominal charges (dashed).

Neighbours are pairs with no third atom in the sphere that they span, and within 1.2 times either atom's nearest distance, with each distance scaled by the two covalent radii. A contact with under a fifth of the density of the densest one between the same elements is left out, as is one whose line dips twice. Along each pair's straight line the density of all electrons was interpolated, and its least value found. That lies close to the bond critical point of an unbent bond. It is low where closed shells touch, and higher where electrons are shared. Its place divides the distance into two radii.

| Pair | Distance (Å) | In the cell | Least density (e/Å³) | First radius (Å) | Second radius (Å) |
| --- | --- | --- | --- | --- | --- |
| Ta3–O1 | 1.810 | 2 | 1.401 | 0.96 | 0.85 |
| Ta5–O8 | 1.859 | 2 | 1.192 | 0.99 | 0.87 |
| Ta6–O7 | 1.867 | 2 | 1.167 | 0.99 | 0.88 |
| Ta1–O6 | 1.872 | 2 | 1.154 | 0.99 | 0.88 |
| Ta1–O17 | 1.874 | 2 | 1.147 | 0.99 | 0.88 |
| Ta2–O16 | 1.891 | 2 | 1.098 | 1.00 | 0.89 |
| Ta4–O15 | 1.891 | 2 | 1.102 | 1.00 | 0.89 |
| Ta2–O5 | 1.899 | 2 | 1.080 | 1.01 | 0.89 |
| Ta4–O18 | 1.899 | 2 | 1.080 | 1.01 | 0.89 |
| Ta2–O13 | 1.926 | 2 | 1.029 | 1.02 | 0.91 |
| Ta1–O12 | 1.929 | 2 | 1.024 | 1.02 | 0.91 |
| Ta6–O11 | 1.929 | 2 | 1.034 | 1.02 | 0.91 |
| Ta6–O4 | 1.930 | 2 | 1.037 | 1.02 | 0.91 |
| Ta4–O14 | 1.934 | 2 | 1.013 | 1.03 | 0.91 |
| Ta5–O12 | 1.957 | 2 | 0.957 | 1.04 | 0.92 |
| Ta1–O3 | 1.963 | 2 | 0.947 | 1.04 | 0.92 |
| Ta3–O14 | 1.965 | 2 | 0.938 | 1.04 | 0.92 |
| Ta5–O3 | 1.966 | 2 | 0.942 | 1.04 | 0.92 |
| Ta3–O5 | 1.967 | 2 | 0.906 | 1.04 | 0.92 |
| Ta3–O13 | 1.969 | 2 | 0.926 | 1.04 | 0.93 |
| Ta4–O11 | 1.974 | 2 | 0.923 | 1.05 | 0.93 |
| Ta5–O18 | 1.978 | 2 | 0.883 | 1.05 | 0.93 |
| Ta3–O6 | 1.986 | 2 | 0.860 | 1.05 | 0.93 |
| Ta5–O15 | 1.988 | 2 | 0.861 | 1.03 | 0.95 |
| Ta2–O4 | 2.018 | 2 | 0.829 | 1.07 | 0.95 |
| Ta6–O16 | 2.038 | 2 | 0.763 | 1.06 | 0.98 |
| Ta6–O17 | 2.045 | 2 | 0.748 | 1.06 | 0.98 |
| Ta2–O2 | 2.063 | 2 | 0.754 | 1.07 | 0.99 |
| Ta4–O2 | 2.147 | 2 | 0.612 | 1.12 | 1.03 |
| Ta1–O9 | 2.168 | 2 | 0.585 | 1.13 | 1.04 |
| Ta4–O10 | 2.194 | 2 | 0.550 | 1.14 | 1.05 |
| Ta6–O2 | 2.206 | 2 | 0.534 | 1.15 | 1.06 |
| Ta2–O10 | 2.209 | 2 | 0.527 | 1.15 | 1.06 |
| Ta5–O9 | 2.266 | 2 | 0.454 | 1.16 | 1.11 |
| Ta1–O9 | 2.282 | 2 | 0.436 | 1.16 | 1.12 |
| Ta3–O10 | 2.425 | 2 | 0.310 | 1.24 | 1.19 |
| Au1–O7 | 2.012 | 2 | 0.815 | 1.07 | 0.95 |
| Au2–O10 | 2.012 | 2 | 0.838 | 1.07 | 0.95 |
| Au2–O8 | 2.023 | 2 | 0.787 | 1.07 | 0.95 |
| Au1–O9 | 2.029 | 2 | 0.798 | 1.08 | 0.95 |
| K1–O4 | 2.544 | 2 | 0.172 | 1.30 | 1.25 |
| K1–O3 | 2.557 | 2 | 0.167 | 1.30 | 1.25 |
| K2–O2 | 2.568 | 2 | 0.164 | 1.31 | 1.26 |
| K2–O1 | 2.632 | 2 | 0.142 | 1.34 | 1.29 |
| Rb1–O11 | 2.612 | 2 | 0.187 | 1.38 | 1.23 |
| Rb1–O12 | 2.643 | 2 | 0.175 | 1.40 | 1.24 |
| Rb2–O14 | 2.646 | 2 | 0.175 | 1.40 | 1.24 |
| Rb2–O13 | 2.669 | 2 | 0.166 | 1.41 | 1.25 |
| Rb1–O8 | 2.801 | 2 | 0.129 | 1.48 | 1.32 |
| Rb2–O8 | 2.815 | 2 | 0.124 | 1.49 | 1.32 |
| Rb1–O7 | 2.819 | 2 | 0.124 | 1.49 | 1.32 |
| Rb2–O7 | 2.824 | 2 | 0.122 | 1.50 | 1.33 |
| K1–Au2 | 3.242 | 2 | 0.082 | 1.49 | 1.75 |
| K1–Au1 | 3.306 | 2 | 0.073 | 1.52 | 1.79 |
| Rb1–Au2 | 3.531 | 2 | 0.062 | 1.69 | 1.84 |
| Rb1–Au1 | 3.591 | 2 | 0.055 | 1.72 | 1.87 |
| K1–K2 | 3.333 | 2 | 0.031 | 1.67 | 1.67 |
| K1–K2 | 3.374 | 2 | 0.030 | 1.69 | 1.69 |
| Rb1–Rb2 | 3.876 | 2 | 0.023 | 1.94 | 1.94 |
| Rb2–Rb2 | 4.420 | 1 | 0.006 | 2.21 | 2.21 |
| K2–Rb2 | 4.349 | 2 | 0.006 | 2.09 | 2.26 |
| K2–Rb2 | 4.468 | 2 | 0.005 | 2.14 | 2.32 |

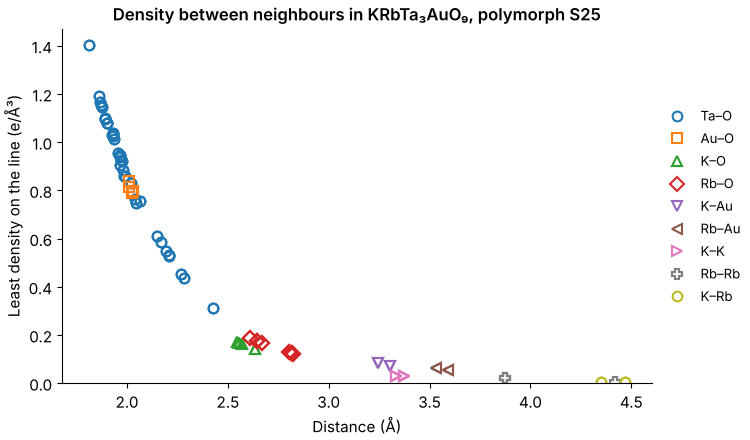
The least electron density on the straight line between each pair of neighbours, against their distance.

This is the density in e/Å³ along the densest contact of each pair of elements, against the share of the way from the first atom to the second.

| Share | Ta–O, 1.81 Å | Au–O, 2.01 Å | K–O, 2.54 Å | Rb–O, 2.61 Å | K–Au, 3.24 Å | Rb–Au, 3.53 Å | K–K, 3.33 Å | Rb–Rb, 3.88 Å | K–Rb, 4.35 Å |
| --- | --- | --- | --- | --- | --- | --- | --- | --- | --- |
| 0.15 | 134 | 79.8 | 5.38 | 14.6 | 3.96 | 4.02 | 3.86 | 3.11 | 2.33 |
| 0.20 | 41.5 | 24.1 | 3.73 | 4.18 | 2.37 | 2 | 2.22 | 1.55 | 0.843 |
| 0.25 | 16.1 | 12 | 2.46 | 2.37 | 1.14 | 1.03 | 1.03 | 0.71 | 0.267 |
| 0.30 | 8.23 | 6.37 | 1.41 | 1.48 | 0.502 | 0.481 | 0.437 | 0.297 | 0.0836 |
| 0.35 | 4.7 | 3.33 | 0.75 | 0.876 | 0.222 | 0.218 | 0.182 | 0.122 | 0.0277 |
| 0.40 | 2.82 | 1.83 | 0.398 | 0.501 | 0.113 | 0.105 | 0.0799 | 0.0534 | 0.0113 |
| 0.45 | 1.86 | 1.14 | 0.231 | 0.294 | 0.0827 | 0.0661 | 0.0412 | 0.0288 | 0.00669 |
| 0.50 | 1.46 | 0.875 | 0.173 | 0.202 | 0.0956 | 0.0654 | 0.0314 | 0.0226 | 0.00635 |
| 0.55 | 1.42 | 0.851 | 0.192 | 0.192 | 0.147 | 0.0949 | 0.0409 | 0.0281 | 0.0097 |
| 0.60 | 1.66 | 1.01 | 0.283 | 0.26 | 0.253 | 0.166 | 0.0792 | 0.0517 | 0.0213 |
| 0.65 | 2.13 | 1.37 | 0.477 | 0.428 | 0.474 | 0.313 | 0.181 | 0.119 | 0.0561 |
| 0.70 | 2.9 | 1.97 | 0.861 | 0.775 | 0.972 | 0.652 | 0.434 | 0.291 | 0.156 |
| 0.75 | 4.03 | 2.92 | 1.59 | 1.46 | 2.18 | 1.5 | 1.02 | 0.702 | 0.426 |
| 0.80 | 5.49 | 4.28 | 2.9 | 2.72 | 5.34 | 3.85 | 2.2 | 1.54 | 1.09 |
| 0.85 | 7.4 | 6.02 | 4.99 | 4.81 | 13.4 | 10.4 | 3.83 | 3.1 | 2.4 |

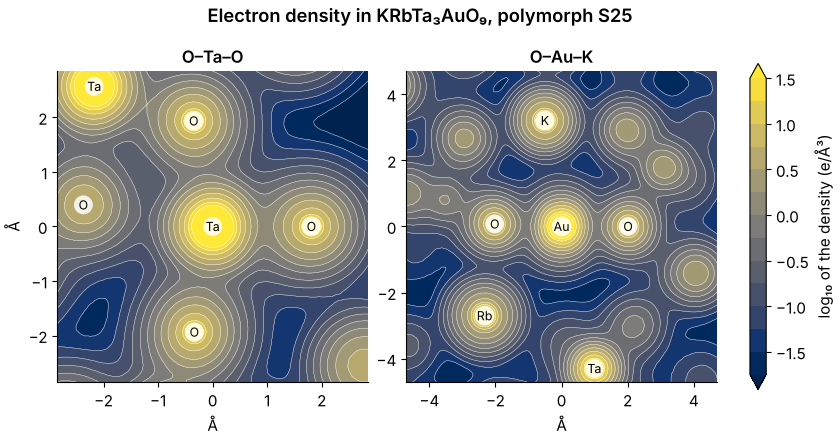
The density of all electrons in planes through O–Ta–O and O–Au–K, with contours a quarter of a decade apart. Atoms within 0.35 Å of a plane are labelled.

The electron localisation function, ELF, is near 1 where electrons pair, 0.5 in a uniform gas, and near 0 between closed shells. It was found from the smooth valence orbitals on a grid of 60×60×70 points, so it is only qualitative near a nucleus, and means nothing inside the cores. These are its values along the same lines.

| Share | Ta–O | Au–O | K–O | Rb–O | K–Au | Rb–Au | K–K | Rb–Rb | K–Rb |
| --- | --- | --- | --- | --- | --- | --- | --- | --- | --- |
| 0.25 | 0.83 | 0.59 | 0.87 | 0.88 | 0.85 | 0.89 | 0.86 | 0.85 | 0.69 |
| 0.30 | 0.80 | 0.52 | 0.85 | 0.88 | 0.75 | 0.81 | 0.76 | 0.71 | 0.32 |
| 0.35 | 0.70 | 0.40 | 0.75 | 0.83 | 0.37 | 0.55 | 0.49 | 0.38 | 0.05 |
| 0.40 | 0.52 | 0.28 | 0.45 | 0.65 | 0.07 | 0.15 | 0.13 | 0.08 | 0.01 |
| 0.45 | 0.36 | 0.19 | 0.12 | 0.29 | 0.04 | 0.04 | 0.02 | 0.01 | 0.00 |
| 0.50 | 0.30 | 0.19 | 0.05 | 0.08 | 0.09 | 0.05 | 0.01 | 0.01 | 0.00 |
| 0.55 | 0.40 | 0.32 | 0.10 | 0.07 | 0.27 | 0.17 | 0.02 | 0.01 | 0.01 |
| 0.60 | 0.60 | 0.57 | 0.36 | 0.24 | 0.37 | 0.34 | 0.13 | 0.07 | 0.06 |
| 0.65 | 0.76 | 0.77 | 0.69 | 0.59 | 0.42 | 0.41 | 0.48 | 0.36 | 0.35 |
| 0.70 | 0.81 | 0.82 | 0.82 | 0.80 | 0.46 | 0.43 | 0.75 | 0.71 | 0.66 |
| 0.75 | 0.79 | 0.80 | 0.86 | 0.86 | 0.52 | 0.48 | 0.85 | 0.85 | 0.83 |

| Pair | Mean ELF where the density is least |
| --- | --- |
| Ta–O | 0.26 |
| Au–O | 0.23 |
| K–O | 0.04 |
| Rb–O | 0.05 |
| K–Au | 0.03 |
| Rb–Au | 0.03 |
| K–K | 0.01 |
| Rb–Rb | 0.00 |
| K–Rb | 0.00 |

Its maxima above 0.6 that lie over 0.45 Å from every nucleus mark bonding pairs, lone pairs, or the closed outer shell of an anion or a cation. One this close to a heavy atom can lie inside its core. In a void with almost no density the function is unreliable. Those over 0.5 Å beyond the nearest atom's covalent radius aren't listed. This is the highest beside each site.

| Nearest site | ELF | Fractional position | Distance (Å) | Next nearest | Its distance (Å) |
| --- | --- | --- | --- | --- | --- |
| Rb2 | 0.90 | 0.350 0.250 0.814 | 0.77 | O13 | 2.31 |
| Rb1 | 0.90 | 0.317 0.117 0.543 | 0.79 | O11 | 2.41 |
| K1 | 0.88 | 0.900 0.317 0.886 | 0.66 | O4 | 2.14 |
| K2 | 0.88 | 0.300 0.683 0.957 | 0.70 | O1 | 2.33 |
| O1 | 0.88 | 0.850 0.500 0.000 | 0.62 | K2 | 2.08 |
| O10 | 0.87 | 0.150 0.150 0.171 | 0.61 | Ta3 | 1.84 |
| Ta1 | 0.87 | 0.917 0.300 0.357 | 0.49 | O17 | 1.70 |
| Ta6 | 0.87 | 0.450 0.000 0.243 | 0.45 | O11 | 1.71 |
| Ta4 | 0.87 | 0.333 0.250 0.300 | 0.52 | O18 | 1.74 |
| O4 | 0.87 | 0.733 0.167 0.886 | 0.57 | K1 | 2.04 |
| Ta5 | 0.87 | 0.800 0.583 0.457 | 0.55 | O9 | 1.77 |
| Ta2 | 0.87 | 0.250 0.050 0.071 | 0.49 | O10 | 1.72 |
| Ta3 | 0.87 | 0.867 0.750 0.886 | 0.51 | O13 | 1.88 |
| O9 | 0.87 | 0.100 0.500 0.443 | 0.57 | Ta1 | 1.73 |
| O11 | 0.87 | 0.600 0.900 0.600 | 0.62 | Rb1 | 2.03 |
| O2 | 0.86 | 0.483 0.750 0.871 | 0.64 | K2 | 2.10 |
| O3 | 0.86 | 0.100 0.483 0.743 | 0.63 | K1 | 2.08 |
| O8 | 0.86 | 0.783 0.767 0.314 | 0.61 | Ta5 | 2.15 |
| O12 | 0.86 | 0.950 0.183 0.471 | 0.60 | Rb1 | 2.11 |
| O14 | 0.86 | 0.383 0.467 0.200 | 0.57 | Rb2 | 2.08 |
| O13 | 0.86 | 0.750 0.783 0.057 | 0.57 | Rb2 | 2.17 |
| O7 | 0.86 | 0.517 0.833 0.300 | 0.63 | Ta6 | 2.19 |
| O17 | 0.85 | 0.683 0.117 0.300 | 0.58 | Ta6 | 1.66 |
| O18 | 0.85 | 0.233 0.267 0.457 | 0.59 | Ta5 | 1.74 |
| O6 | 0.85 | 0.917 0.633 0.786 | 0.57 | Ta3 | 1.58 |
| O5 | 0.85 | 0.983 0.183 0.000 | 0.63 | Ta3 | 1.66 |
| O16 | 0.85 | 0.600 0.967 0.143 | 0.58 | Ta6 | 1.62 |
| O15 | 0.85 | 0.350 0.483 0.657 | 0.59 | Ta5 | 1.59 |
| Au2 | 0.65 | 0.000 0.033 0.771 | 0.52 | O10 | 1.75 |
| Au1 | 0.65 | 0.267 0.700 0.414 | 0.51 | O9 | 1.74 |

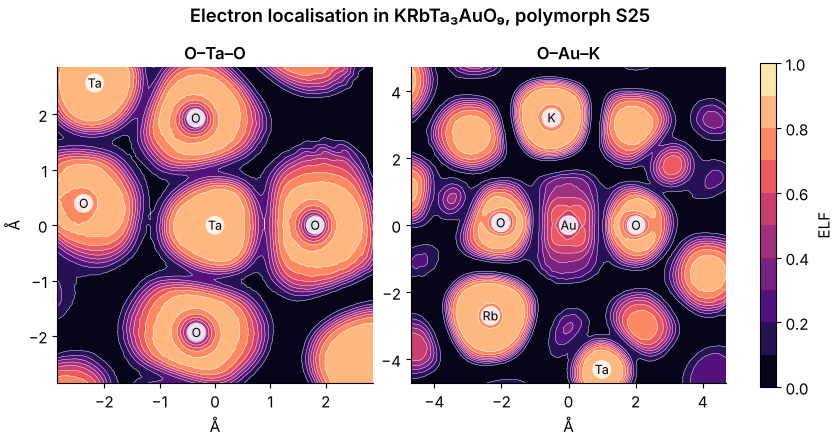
The electron localisation function of the valence electrons in planes through O–Ta–O and O–Au–K. Atoms within 0.35 Å of a plane are labelled, and values inside their cores mean nothing. Any specks or ragged edges where the density is low are numerical noise.

VASP averages an electron's electrostatic energy in the smooth density over a small sphere round each nucleus. Between atoms of one element, a lower energy tends to bind the core electrons more tightly. It isn't a core level, which also feels exchange and correlation, and the true shape of the atom's own shells inside its sphere. So calculated core levels can split by more or less. These are VASP's values in eV, with the atoms in order of atomic number.

```
 average (electrostatic) potential at core
       1-119.3218       2-119.3218       3-119.5232       4-119.5232       5-119.6047
       6-119.5558       7-119.6047       8-119.5558       9-119.7202      10-119.8781
      11-119.7202      12-119.8781      13-120.2236      14-120.2496      15-120.1899
      16-119.8186      17-119.5881      18-119.7257      19-119.6644      20-119.5392
      21-119.8926      22-119.8511      23-119.9827      24-119.8651      25-120.2496
      26-120.2236      27-119.8186      28-120.1899      29-119.6644      30-119.5392
      31-119.5881      32-119.7257      33-119.9827      34-119.8651      35-119.8926
      36-119.8511      37 -81.2407      38 -81.2407      39 -81.4611      40 -81.4611
      41 -55.6287      42 -56.0527      43 -56.0527      44 -55.6287      45 -97.0171
      46 -96.9767      47 -96.6625      48 -96.6625      49 -97.0300      50 -97.0300
      51 -97.1279      52 -97.0749      53 -96.9767      54 -97.0171      55 -97.0749
      56 -97.1279      57 -94.6204      58 -94.5864      59 -94.5864      60 -94.6204
```

| Site | Energy at the core (eV) | Below the element's mean (eV) | Madelung potential of the Bader charges (V) | Of the nominal charges (V) |
| --- | --- | --- | --- | --- |
| K1 | -81.241 | -0.11 | -8.48 | -12.60 |
| K2 | -81.461 | +0.11 | -8.45 | -12.08 |
| Rb1 | -55.629 | -0.21 | -8.57 | -11.88 |
| Rb2 | -56.053 | +0.21 | -8.66 | -12.75 |
| Ta1 | -97.017 | +0.04 | -29.78 | -48.97 |
| Ta2 | -96.977 | 0.00 | -30.09 | -49.22 |
| Ta3 | -96.662 | -0.32 | -30.36 | -51.12 |
| Ta4 | -97.030 | +0.05 | -30.28 | -49.30 |
| Ta5 | -97.128 | +0.15 | -30.41 | -50.68 |
| Ta6 | -97.075 | +0.09 | -29.92 | -50.14 |
| Au1 | -94.620 | +0.02 | -7.39 | -14.01 |
| Au2 | -94.586 | -0.02 | -7.33 | -14.13 |
| O1 | -119.322 | -0.47 | +13.74 | +21.05 |
| O2 | -119.523 | -0.27 | +17.51 | +28.74 |
| O3 | -119.605 | -0.18 | +16.36 | +26.88 |
| O4 | -119.556 | -0.23 | +16.34 | +26.79 |
| O5 | -119.720 | -0.07 | +15.86 | +27.19 |
| O6 | -119.878 | +0.09 | +15.89 | +27.49 |
| O7 | -120.224 | +0.44 | +12.57 | +21.61 |
| O8 | -120.250 | +0.46 | +12.62 | +21.60 |
| O9 | -120.190 | +0.40 | +15.09 | +27.18 |
| O10 | -119.819 | +0.03 | +14.48 | +26.28 |
| O11 | -119.588 | -0.20 | +15.97 | +27.37 |
| O12 | -119.726 | -0.06 | +16.08 | +27.66 |
| O13 | -119.664 | -0.12 | +15.94 | +26.83 |
| O14 | -119.539 | -0.25 | +15.83 | +26.69 |
| O15 | -119.893 | +0.10 | +15.74 | +27.01 |
| O16 | -119.851 | +0.06 | +15.99 | +26.76 |
| O17 | -119.983 | +0.19 | +16.00 | +27.41 |
| O18 | -119.865 | +0.08 | +15.77 | +27.30 |

The Madelung potentials are Ewald sums over point charges at the other nuclei. A higher one binds electrons more tightly, but it leaves out the atom's own charge and the shapes of its neighbours, so it need not follow small shifts. Their energy, E = ½ Σ qV, is -15.09 eV per atom with the Bader charges and -41.97 with the nominal ones.

## Thermal expansion and heat capacity of polymorph S25

The phonons here are calculated in the learned interatomic potential that was used for the structure search.

A harmonic crystal doesn't expand. A real one does because its frequencies change with strain, so that straining it can lower the phonons' free energy at the cost of some elastic energy. Two routes are taken. The first expands to first order about the static structure, which gives every direction. The second finds the least of the free energy over several volumes, which also gives the bulk modulus against temperature, but it keeps the static shape of the cell at each volume. Neither includes the change of frequency that the phonons' own amplitudes bring.

### Polymorph S25

The structure (P-1, 60 atoms) was taken from DFT and relaxed again in the learned potential, since phonons need a structure at rest in the forces that are used. Its volume went from 15.689 to 15.648 Å³ per atom, a change of −0.3%, and the furthest that an atom moved within the cell was 0.038 Å. The conventional cell is then a = 9.628, b = 9.865 and c = 11.412 Å, with α = 99.9°, β = 91.2° and γ = 117.7°.

The force constants come from moving each of the 60 atoms of the primitive cell by ±0.02 Å along three axes, in a supercell of 2400 atoms whose shortest repeat is 36.0 Å. On a mesh of 8×8×6 wave vectors, which avoids Γ, the frequencies reach 28.77 THz and average 9.98 THz. The lowest is 0.06 THz, so none is imaginary.

The mesh's modes are spread as follows, per atom of the crystal. Each mode is divided among the elements by their shares of its kinetic energy.

| Frequency (THz) | All | O | K | Rb | Ta | Au |
| --- | --- | --- | --- | --- | --- | --- |
| 0.00 to 0.96 | 0.0192 | 0.0028 | 0.0006 | 0.0019 | 0.0106 | 0.0032 |
| 0.96 to 1.92 | 0.1600 | 0.0186 | 0.0070 | 0.0288 | 0.0622 | 0.0433 |
| 1.92 to 2.88 | 0.2837 | 0.0209 | 0.0171 | 0.0754 | 0.0833 | 0.0869 |
| 2.88 to 3.84 | 0.2723 | 0.0389 | 0.0741 | 0.0580 | 0.0708 | 0.0304 |
| 3.84 to 4.79 | 0.1863 | 0.0522 | 0.0358 | 0.0225 | 0.0593 | 0.0164 |
| 4.79 to 5.75 | 0.2093 | 0.0747 | 0.0340 | 0.0079 | 0.0850 | 0.0077 |
| 5.75 to 6.71 | 0.1918 | 0.0931 | 0.0213 | 0.0021 | 0.0734 | 0.0018 |
| 6.71 to 7.67 | 0.1780 | 0.1050 | 0.0057 | 0.0014 | 0.0644 | 0.0015 |
| 7.67 to 8.63 | 0.1396 | 0.1120 | 0.0013 | 0.0008 | 0.0242 | 0.0013 |
| 8.63 to 9.59 | 0.1647 | 0.1473 | 0.0016 | 0.0006 | 0.0142 | 0.0009 |
| 9.59 to 10.55 | 0.0851 | 0.0788 | 0.0006 | 0.0001 | 0.0049 | 0.0007 |
| 10.55 to 11.51 | 0.1000 | 0.0903 | 0.0002 | 0.0001 | 0.0074 | 0.0020 |
| 11.51 to 12.47 | 0.1120 | 0.1058 | 0.0001 | 0.0001 | 0.0049 | 0.0011 |
| 12.47 to 13.43 | 0.0648 | 0.0609 | 0.0000 | 0.0000 | 0.0036 | 0.0003 |
| 13.43 to 14.38 | 0.0333 | 0.0310 | 0.0000 | 0.0000 | 0.0022 | 0.0000 |
| 14.38 to 15.34 | 0.0333 | 0.0311 | 0.0001 | 0.0000 | 0.0020 | 0.0001 |
| 15.34 to 16.30 | 0.0645 | 0.0616 | 0.0000 | 0.0000 | 0.0025 | 0.0003 |
| 16.30 to 17.26 | 0.1299 | 0.1229 | 0.0001 | 0.0001 | 0.0065 | 0.0003 |
| 17.26 to 18.22 | 0.0403 | 0.0379 | 0.0000 | 0.0000 | 0.0023 | 0.0000 |
| 18.22 to 19.18 | 0.1237 | 0.1198 | 0.0000 | 0.0000 | 0.0037 | 0.0001 |
| 19.18 to 20.14 | 0.1089 | 0.1052 | 0.0000 | 0.0000 | 0.0024 | 0.0012 |
| 20.14 to 21.10 | 0.0104 | 0.0101 | 0.0000 | 0.0000 | 0.0002 | 0.0001 |
| 21.10 to 22.06 | 0.0168 | 0.0160 | 0.0000 | 0.0000 | 0.0008 | 0.0000 |
| 22.06 to 23.01 | 0.0223 | 0.0212 | 0.0000 | 0.0000 | 0.0011 | 0.0000 |
| 23.01 to 23.97 | 0.0357 | 0.0337 | 0.0000 | 0.0000 | 0.0020 | 0.0000 |
| 23.97 to 24.93 | 0.0425 | 0.0402 | 0.0000 | 0.0000 | 0.0023 | 0.0000 |
| 24.93 to 25.89 | 0.0258 | 0.0248 | 0.0000 | 0.0000 | 0.0009 | 0.0000 |
| 25.89 to 26.85 | 0.0438 | 0.0431 | 0.0000 | 0.0000 | 0.0007 | 0.0000 |
| 26.85 to 27.81 | 0.0522 | 0.0507 | 0.0000 | 0.0000 | 0.0013 | 0.0001 |
| 27.81 to 28.77 | 0.0500 | 0.0491 | 0.0000 | 0.0000 | 0.0008 | 0.0000 |

#### Heat capacity and entropy

With x = hν/kT, a mode adds k·x²eˣ/(eˣ − 1)² to the heat capacity, k[x/(eˣ − 1) − ln(1 − e⁻ˣ)] to the entropy, and hν/2 + kT ln(1 − e⁻ˣ) to the free energy. These are averaged over the mesh, and given per atom. The mean square frequency is 153.63 THz², which corresponds to a Debye temperature of (h/k)·√(5⟨ν²⟩/3) = 768 K.

| T (K) | Free energy (meV) | Energy (meV) | Entropy (k) | Cv (k) | Cv (J/(g K)) |
| --- | --- | --- | --- | --- | --- |
| 0 | 61.90 | 61.90 | 0.0000 | 0.0000 | 0.0000 |
| 30 | 61.81 | 62.12 | 0.1178 | 0.2665 | 0.0330 |
| 40 | 61.67 | 62.42 | 0.2165 | 0.4271 | 0.0528 |
| 50 | 61.44 | 62.85 | 0.3286 | 0.5827 | 0.0721 |
| 75 | 60.40 | 64.49 | 0.6327 | 0.9300 | 0.1150 |
| 100 | 58.71 | 66.82 | 0.9408 | 1.2156 | 0.1504 |
| 125 | 56.36 | 69.69 | 1.2381 | 1.4504 | 0.1794 |
| 150 | 53.38 | 73.04 | 1.5204 | 1.6466 | 0.2037 |
| 200 | 45.70 | 80.83 | 2.0386 | 1.9553 | 0.2418 |
| 250 | 35.90 | 89.77 | 2.5006 | 2.1825 | 0.2699 |
| 300 | 24.22 | 99.55 | 2.9142 | 2.3511 | 0.2908 |
| 350 | 10.84 | 109.97 | 3.2866 | 2.4772 | 0.3064 |
| 400 | −4.05 | 120.86 | 3.6239 | 2.5726 | 0.3182 |
| 450 | −20.34 | 132.11 | 3.9313 | 2.6456 | 0.3272 |
| 500 | −37.89 | 143.63 | 4.2131 | 2.7024 | 0.3342 |
| 600 | −76.41 | 167.29 | 4.7134 | 2.7828 | 0.3442 |
| 700 | −118.94 | 191.51 | 5.1466 | 2.8354 | 0.3507 |
| 800 | −164.96 | 216.11 | 5.5277 | 2.8713 | 0.3551 |
| 900 | −214.09 | 240.97 | 5.8675 | 2.8968 | 0.3583 |
| 1000 | −265.99 | 266.02 | 6.1737 | 2.9155 | 0.3606 |

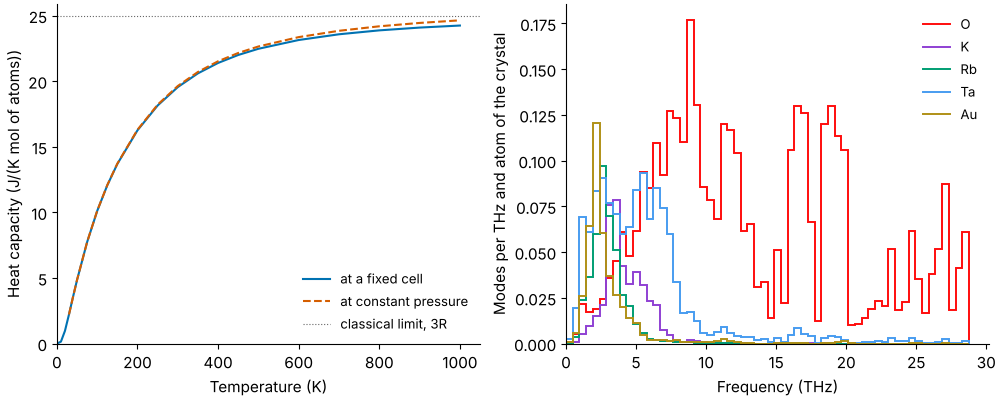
The lattice's heat capacity in S25 (left), and the density of the phonons from which it comes, divided among the elements by their shares of each mode's kinetic energy (right).

#### Stiffness

The cell was strained by ±0.6% in each of the six Voigt directions, with shears as engineering strains, and its atoms were relaxed each time. x, y and z are the Cartesian axes in which the conventional cell's unit vectors are a = (1.000, 0.000, 0.000), b = (−0.465, 0.885, 0.000), c = (−0.021, −0.206, 0.978). Stresses are in GPa, and positive in tension.

| Strain | xx | yy | zz | yz | xz | xy | Energy (meV/atom) | Largest shift (Å) |
| --- | --- | --- | --- | --- | --- | --- | --- | --- |
| +xx | 0.944 | 0.450 | 0.452 | 0.017 | −0.038 | 0.056 | 0.280 | 0.014 |
| −xx | −0.955 | −0.471 | −0.467 | −0.014 | 0.040 | −0.057 | 0.282 | 0.014 |
| +yy | 0.449 | 0.875 | 0.523 | −0.118 | −0.110 | 0.172 | 0.260 | 0.018 |
| −yy | −0.471 | −0.890 | −0.555 | 0.128 | 0.111 | −0.177 | 0.263 | 0.019 |
| +zz | 0.452 | 0.528 | 0.748 | 0.046 | −0.050 | 0.103 | 0.222 | 0.020 |
| −zz | −0.467 | −0.550 | −0.758 | −0.051 | 0.051 | −0.106 | 0.225 | 0.021 |
| +yz | 0.016 | −0.124 | 0.049 | 0.233 | 0.030 | −0.070 | 0.071 | 0.012 |
| −yz | −0.016 | 0.122 | −0.048 | −0.234 | −0.030 | 0.071 | 0.071 | 0.012 |
| +xz | −0.040 | −0.110 | −0.050 | 0.031 | 0.233 | 0.017 | 0.071 | 0.016 |
| −xz | 0.038 | 0.110 | 0.051 | −0.028 | −0.235 | −0.015 | 0.072 | 0.016 |
| +xy | 0.057 | 0.174 | 0.104 | −0.071 | 0.016 | 0.211 | 0.064 | 0.013 |
| −xy | −0.056 | −0.175 | −0.105 | 0.070 | −0.016 | −0.209 | 0.064 | 0.013 |

Each column of the stiffness is the difference between two such stresses over 0.012. So C₁₁ = (0.944 − (−0.955))/0.012 = 158.3 GPa. Making the matrix symmetric and giving it the relaxed structure's symmetry changes no entry by more than 0.1 GPa.

| C (GPa) | xx | yy | zz | yz | xz | xy |
| --- | --- | --- | --- | --- | --- | --- |
| xx | 158.3 | 76.7 | 76.6 | 2.6 | −6.5 | 9.4 |
| yy | 76.7 | 147.1 | 89.8 | −20.5 | −18.4 | 29.1 |
| zz | 76.6 | 89.8 | 125.5 | 8.1 | −8.4 | 17.4 |
| yz | 2.6 | −20.5 | 8.1 | 38.9 | 5.0 | −11.7 |
| xz | −6.5 | −18.4 | −8.4 | 5.0 | 39.0 | 2.7 |
| xy | 9.4 | 29.1 | 17.4 | −11.7 | 2.7 | 35.0 |

Its least eigenvalue is 19.0 GPa, so it resists every strain. Its inverse is the compliance S, and one over the sum of S's upper left nine entries is the static bulk modulus under even pressure, 85.8 GPa.

#### Grüneisen parameters

The force constants were calculated again in each of the twelve strained cells. A mode with eigenvector e and angular frequency ω then has γᵢ = −⟨e|∂D/∂εᵢ|e⟩/(2ω²) = −∂ln ω/∂εᵢ, where D is the dynamical matrix, and its volume parameter is the mean of γ along x, y and z. The optical modes at Γ are these. Modes within 0.005 THz share their mean. No separate long-range electric term is added to the phonons, so the splitting of longitudinal from transverse optical modes is missing at Γ and rough near it.

| Mode | THz | Mostly | γ xx | γ yy | γ zz | γ volume |
| --- | --- | --- | --- | --- | --- | --- |
| 4 | 1.18 | Ta 38% | −3.08 | −2.94 | −3.45 | −3.15 |
| 5 | 1.32 | Ta 50% | −2.08 | −2.33 | −2.28 | −2.23 |
| 6 | 1.38 | Ta 49% | −1.46 | −1.86 | −1.49 | −1.60 |
| 7 | 1.39 | Ta 39% | −3.95 | −3.46 | −4.19 | −3.87 |
| 8 | 1.50 | Ta 46% | −1.31 | −1.03 | −0.16 | −0.83 |
| 9 | 1.74 | Rb 32% | −1.14 | 1.06 | −0.83 | −0.30 |
| 10 | 1.87 | Au 47% | 0.58 | 1.15 | 0.89 | 0.87 |
| 11 | 1.96 | Au 61% | 0.49 | 0.49 | 0.07 | 0.35 |
| 12 | 2.02 | Au 66% | 0.37 | 0.25 | 0.38 | 0.33 |
| 13 | 2.05 | Au 50% | 1.04 | 0.22 | 0.21 | 0.49 |
| 14 | 2.14 | Ta 44% | 0.62 | 0.80 | 0.48 | 0.63 |
| 15 | 2.19 | Rb 46% | 0.66 | 2.05 | 1.17 | 1.29 |
| 16 | 2.22 | Au 62% | 0.90 | 0.89 | 1.20 | 1.00 |
| 17 | 2.31 | Au 34% | 0.41 | 1.29 | 0.46 | 0.72 |
| 18 | 2.34 | Au 40% | 0.60 | 0.81 | 1.00 | 0.81 |
| 19 | 2.37 | Rb 28% | 1.37 | 1.14 | −0.15 | 0.79 |
| 20 | 2.46 | Au 32% | 0.54 | 0.89 | 0.34 | 0.59 |
| 21 | 2.48 | Rb 38% | 0.98 | 0.97 | 0.89 | 0.95 |
| 22 | 2.48 | Rb 49% | 0.98 | 0.97 | 0.89 | 0.95 |
| 23 | 2.55 | Rb 38% | 0.91 | 0.79 | 0.54 | 0.75 |
| 24 | 2.59 | Ta 35% | 0.82 | 1.10 | 0.63 | 0.85 |
| 25 | 2.63 | Ta 35% | 0.27 | 0.38 | 0.49 | 0.38 |
| 26 | 2.74 | Ta 38% | 0.66 | 1.09 | 0.94 | 0.90 |
| 27 | 2.77 | Rb 32% | 0.21 | 0.89 | 0.27 | 0.46 |
| 28 | 2.89 | Rb 45% | 0.76 | 1.09 | 0.37 | 0.74 |
| 29 | 2.91 | Ta 26% | −0.17 | 0.17 | 0.27 | 0.09 |
| 30 | 2.97 | K 38% | 1.38 | 0.83 | 2.13 | 1.45 |
| 31 | 2.97 | Rb 37% | 1.36 | 1.07 | 0.76 | 1.06 |
| 32 | 3.02 | Ta 36% | 0.82 | 1.12 | 0.93 | 0.96 |
| 33 | 3.08 | K 40% | 1.52 | 1.08 | 2.09 | 1.56 |
| 34 | 3.17 | K 30% | 1.02 | 1.44 | 0.53 | 1.00 |
| 35 | 3.17 | K 31% | 1.02 | 1.44 | 0.53 | 1.00 |
| 36 | 3.29 | Ta 45% | 1.51 | 1.87 | 1.10 | 1.49 |
| 37 | 3.29 | Ta 36% | 1.51 | 1.87 | 1.10 | 1.49 |
| 38 | 3.48 | Ta 39% | 1.30 | 2.05 | 1.79 | 1.72 |
| 39 | 3.55 | K 49% | 1.18 | 2.15 | 1.61 | 1.65 |
| 40 | 3.60 | K 39% | 1.91 | 2.08 | 1.98 | 1.99 |
| 41 | 3.67 | K 48% | 1.87 | 2.26 | 0.83 | 1.65 |
| 42 | 3.73 | Ta 38% | 0.90 | 2.06 | 0.67 | 1.21 |
| 43 | 3.76 | K 26% | 0.67 | 1.19 | 0.85 | 0.90 |
| 44 | 3.76 | Ta 40% | 0.67 | 1.19 | 0.85 | 0.90 |
| 45 | 3.87 | Ta 37% | 0.58 | 1.30 | 0.83 | 0.90 |
| 46 | 3.92 | Ta 35% | 0.75 | 1.49 | 0.88 | 1.04 |
| 47 | 4.06 | K 47% | 1.22 | 1.54 | 0.69 | 1.15 |
| 48 | 4.08 | O 48% | −0.89 | −0.56 | 0.50 | −0.32 |
| 49 | 4.29 | O 30% | 1.02 | 1.35 | 1.72 | 1.36 |
| 50 | 4.34 | Ta 33% | 0.98 | 1.40 | 0.83 | 1.07 |
| 51 | 4.41 | O 51% | 1.43 | 1.44 | 0.74 | 1.20 |
| 52 | 4.48 | Ta 33% | 0.73 | 1.16 | 1.11 | 1.00 |
| 53 | 4.60 | Ta 47% | 1.34 | 1.76 | 1.71 | 1.61 |
| 54 | 4.63 | Ta 32% | 1.34 | 1.73 | 2.01 | 1.69 |
| 55 | 4.67 | Ta 46% | 1.47 | 1.52 | 0.75 | 1.25 |
| 56 | 4.81 | Ta 44% | 1.01 | 1.11 | 0.85 | 0.99 |
| 57 | 4.83 | Ta 40% | 0.46 | 0.88 | 0.29 | 0.54 |
| 58 | 4.98 | Ta 37% | 1.51 | 2.51 | 1.67 | 1.90 |
| 59 | 5.07 | Ta 52% | 1.03 | 1.44 | 1.00 | 1.16 |
| 60 | 5.15 | Ta 41% | 1.10 | 0.95 | 0.60 | 0.88 |
| 61 | 5.32 | O 53% | −0.04 | 0.17 | −0.03 | 0.03 |
| 62 | 5.34 | O 48% | 0.01 | 0.67 | 0.10 | 0.26 |
| 63 | 5.46 | Ta 43% | 0.81 | 0.79 | 1.06 | 0.89 |
| 64 | 5.50 | O 67% | 0.29 | −0.05 | −0.28 | −0.02 |
| 65 | 5.55 | K 36% | 0.65 | 1.81 | 0.60 | 1.02 |
| 66 | 5.67 | Ta 43% | 1.28 | 1.31 | 0.68 | 1.09 |
| 67 | 5.69 | O 53% | 0.35 | 0.74 | 0.50 | 0.53 |
| 68 | 5.70 | Ta 46% | 0.35 | 0.74 | 0.50 | 0.53 |
| 69 | 5.86 | O 51% | 0.28 | 0.77 | 0.24 | 0.43 |
| 70 | 5.91 | O 46% | 0.54 | 0.93 | 0.65 | 0.71 |
| 71 | 5.94 | Ta 66% | 0.98 | 0.64 | 0.32 | 0.64 |
| 72 | 6.04 | O 43% | 0.65 | 1.05 | 0.74 | 0.81 |
| 73 | 6.18 | Ta 47% | 0.76 | 1.07 | 0.94 | 0.92 |
| 74 | 6.27 | O 58% | −0.03 | 0.43 | 0.39 | 0.26 |
| 75 | 6.28 | O 60% | −0.26 | 0.27 | 0.39 | 0.13 |
| 76 | 6.32 | Ta 53% | 0.38 | 0.68 | 0.76 | 0.61 |
| 77 | 6.37 | O 61% | 0.07 | 0.14 | 0.36 | 0.19 |
| 78 | 6.40 | O 39% | 0.91 | 1.14 | 0.88 | 0.98 |
| 79 | 6.55 | O 63% | 0.44 | 0.62 | 0.43 | 0.50 |
| 80 | 6.57 | O 61% | 0.18 | 0.29 | 0.15 | 0.20 |
| 81 | 6.77 | O 63% | 0.42 | 0.52 | 0.28 | 0.41 |
| 82 | 6.95 | Ta 46% | 0.31 | 0.66 | 0.16 | 0.38 |
| 83 | 6.98 | O 57% | −0.09 | 0.06 | 0.07 | 0.01 |
| 84 | 7.01 | O 64% | −0.07 | 0.28 | 0.18 | 0.13 |
| 85 | 7.03 | O 65% | 0.37 | 0.45 | 0.51 | 0.44 |
| 86 | 7.19 | O 54% | 0.33 | 0.34 | 0.33 | 0.33 |
| 87 | 7.23 | O 56% | 0.28 | −0.11 | 0.24 | 0.14 |
| 88 | 7.28 | O 63% | 0.45 | 0.50 | 0.22 | 0.39 |
| 89 | 7.37 | O 68% | 0.28 | 0.25 | 0.25 | 0.26 |
| 90 | 7.43 | O 55% | 0.65 | 0.54 | 0.52 | 0.57 |
| 91 | 7.88 | O 83% | −0.31 | −0.11 | −0.22 | −0.21 |
| 92 | 7.89 | O 58% | −0.67 | 0.23 | 0.07 | −0.12 |
| 93 | 7.96 | O 88% | 0.18 | 0.41 | 0.32 | 0.30 |
| 94 | 8.00 | O 77% | 0.50 | 0.29 | 0.54 | 0.44 |
| 95 | 8.11 | O 77% | 0.08 | 0.74 | 0.18 | 0.33 |
| 96 | 8.16 | O 78% | −0.05 | 0.62 | −0.08 | 0.17 |
| 97 | 8.20 | O 87% | −0.30 | 0.13 | −0.28 | −0.15 |
| 98 | 8.47 | O 77% | 0.49 | 0.25 | 0.06 | 0.27 |
| 99 | 8.65 | O 86% | 0.37 | 0.14 | −0.03 | 0.16 |
| 100 | 8.74 | O 94% | −0.21 | 0.08 | 0.00 | −0.04 |
| 101 | 8.87 | O 92% | 0.13 | 0.38 | 0.17 | 0.23 |
| 102 | 8.93 | O 91% | 0.34 | 0.34 | −0.02 | 0.22 |
| 103 | 8.98 | O 91% | 0.35 | 0.38 | 0.21 | 0.31 |
| 104 | 8.99 | O 92% | 0.49 | 0.44 | 0.10 | 0.34 |
| 105 | 9.13 | O 83% | 0.04 | 0.36 | 0.32 | 0.24 |
| 106 | 9.18 | O 89% | 0.26 | 0.17 | 0.03 | 0.15 |
| 107 | 9.33 | O 90% | 0.52 | 0.41 | 0.48 | 0.47 |
| 108 | 9.33 | O 86% | 0.30 | 0.20 | 0.29 | 0.27 |
| 109 | 9.62 | O 91% | −0.09 | 0.22 | 0.03 | 0.06 |
| 110 | 9.70 | O 90% | −0.02 | 0.42 | 0.31 | 0.24 |
| 111 | 9.86 | O 95% | 0.09 | 0.21 | 0.64 | 0.31 |
| 112 | 10.27 | O 97% | 0.54 | 0.55 | 0.44 | 0.51 |
| 113 | 10.46 | O 92% | 0.97 | 0.90 | 0.77 | 0.88 |
| 114 | 10.72 | O 89% | 0.55 | 0.92 | 0.76 | 0.74 |
| 115 | 10.82 | O 88% | 0.50 | 1.25 | 0.79 | 0.84 |
| 116 | 10.86 | O 90% | 0.44 | 0.77 | 0.75 | 0.65 |
| 117 | 11.11 | O 92% | 0.35 | 0.38 | 0.24 | 0.32 |
| 118 | 11.15 | O 91% | 0.90 | 1.30 | 0.77 | 0.99 |
| 119 | 11.25 | O 90% | 0.26 | 0.95 | 0.58 | 0.60 |
| 120 | 11.56 | O 96% | 0.44 | 0.24 | 0.28 | 0.32 |
| 121 | 11.60 | O 91% | 0.80 | 1.14 | 0.62 | 0.85 |
| 122 | 11.71 | O 95% | 0.56 | 0.39 | 0.48 | 0.48 |
| 123 | 12.00 | O 91% | 0.69 | 1.11 | 0.87 | 0.89 |
| 124 | 12.10 | O 95% | 0.96 | 0.99 | 0.99 | 0.98 |
| 125 | 12.22 | O 97% | 1.13 | 0.88 | 0.64 | 0.88 |
| 126 | 12.42 | O 96% | 1.02 | 0.91 | 1.28 | 1.07 |
| 127 | 12.47 | O 93% | 0.95 | 0.53 | 0.51 | 0.66 |
| 128 | 12.56 | O 93% | 0.94 | 1.35 | 1.63 | 1.31 |
| 129 | 13.05 | O 96% | 0.99 | 0.81 | 1.48 | 1.09 |
| 130 | 13.11 | O 93% | 0.94 | 0.81 | 1.70 | 1.15 |
| 131 | 13.58 | O 93% | 0.74 | 0.74 | 1.40 | 0.96 |
| 132 | 14.08 | O 93% | 0.82 | 0.71 | 1.29 | 0.94 |
| 133 | 14.86 | O 93% | 0.94 | 0.82 | 1.01 | 0.92 |
| 134 | 14.98 | O 93% | 0.92 | 0.79 | 0.86 | 0.86 |
| 135 | 15.81 | O 96% | 1.17 | 1.18 | 0.98 | 1.11 |
| 136 | 15.95 | O 96% | 1.12 | 0.89 | 0.73 | 0.92 |
| 137 | 16.01 | O 97% | 1.10 | 0.88 | 0.84 | 0.94 |
| 138 | 16.27 | O 92% | 1.33 | 1.23 | 1.17 | 1.24 |
| 139 | 16.45 | O 90% | 1.21 | 1.16 | 0.97 | 1.11 |
| 140 | 16.46 | O 92% | 1.27 | 1.26 | 1.00 | 1.18 |
| 141 | 16.59 | O 94% | 1.47 | 1.48 | 1.04 | 1.33 |
| 142 | 16.74 | O 97% | 1.19 | 0.54 | 0.53 | 0.75 |
| 143 | 16.81 | O 97% | 0.92 | 0.84 | 0.96 | 0.90 |
| 144 | 16.87 | O 96% | 1.12 | 1.10 | 0.87 | 1.03 |
| 145 | 16.97 | O 97% | 0.98 | 0.74 | 0.74 | 0.82 |
| 146 | 17.00 | O 94% | 1.28 | 1.00 | 0.88 | 1.05 |
| 147 | 17.12 | O 96% | 1.13 | 1.04 | 1.03 | 1.07 |
| 148 | 17.34 | O 92% | 1.11 | 1.02 | 1.01 | 1.05 |
| 149 | 18.12 | O 97% | 1.19 | 0.73 | 0.59 | 0.83 |
| 150 | 18.43 | O 98% | 1.14 | 0.74 | 0.73 | 0.87 |
| 151 | 18.45 | O 97% | 0.93 | 0.64 | 0.69 | 0.76 |
| 152 | 18.60 | O 97% | 0.90 | 0.81 | 0.71 | 0.81 |
| 153 | 18.82 | O 97% | 1.27 | 0.91 | 1.07 | 1.08 |
| 154 | 18.82 | O 96% | 1.27 | 0.91 | 1.07 | 1.08 |
| 155 | 18.92 | O 97% | 1.46 | 1.16 | 1.23 | 1.28 |
| 156 | 19.13 | O 96% | 1.12 | 0.80 | 1.00 | 0.97 |
| 157 | 19.21 | O 97% | 0.94 | 0.83 | 0.73 | 0.84 |
| 158 | 19.40 | O 97% | 0.79 | 1.48 | 0.82 | 1.03 |
| 159 | 19.60 | O 95% | 1.30 | 1.09 | 1.15 | 1.18 |
| 160 | 19.67 | O 96% | 1.12 | 1.30 | 1.14 | 1.19 |
| 161 | 19.90 | O 97% | 1.16 | 1.35 | 1.10 | 1.20 |
| 162 | 19.98 | O 97% | 0.84 | 1.54 | 0.96 | 1.11 |
| 163 | 20.00 | O 98% | 0.90 | 1.57 | 0.96 | 1.14 |
| 164 | 22.20 | O 95% | 0.69 | 0.86 | 0.55 | 0.70 |
| 165 | 22.35 | O 96% | 0.75 | 1.00 | 0.68 | 0.81 |
| 166 | 23.02 | O 95% | 0.76 | 1.26 | 0.87 | 0.96 |
| 167 | 23.21 | O 94% | 0.84 | 1.32 | 0.97 | 1.04 |
| 168 | 23.45 | O 94% | 0.79 | 1.25 | 0.86 | 0.96 |
| 169 | 24.67 | O 95% | 0.51 | 1.05 | 0.64 | 0.73 |
| 170 | 24.81 | O 96% | 0.46 | 0.80 | 0.58 | 0.61 |
| 171 | 24.85 | O 95% | 0.52 | 0.82 | 0.61 | 0.65 |
| 172 | 26.03 | O 100% | 0.98 | 0.60 | 0.77 | 0.78 |
| 173 | 26.38 | O 98% | 0.98 | 0.59 | 0.73 | 0.77 |
| 174 | 26.39 | O 98% | 0.96 | 0.65 | 0.70 | 0.77 |
| 175 | 26.98 | O 97% | 0.92 | 0.81 | 0.85 | 0.86 |
| 176 | 27.01 | O 97% | 0.76 | 0.82 | 0.72 | 0.76 |
| 177 | 27.16 | O 97% | 0.79 | 0.82 | 0.79 | 0.80 |
| 178 | 28.07 | O 99% | 0.95 | 0.69 | 0.80 | 0.82 |
| 179 | 28.44 | O 98% | 0.85 | 0.61 | 0.79 | 0.75 |
| 180 | 28.45 | O 98% | 0.86 | 0.60 | 0.76 | 0.74 |

Over the whole mesh, with the branches numbered by frequency at each wave vector:

| Branch | Range (THz) | Mean γ | Its standard deviation | Heat capacity at 300 K (k) | Mostly |
| --- | --- | --- | --- | --- | --- |
| 1 | 0.06 to 1.16 | −2.13 | 1.25 | 0.993 | Ta 55% |
| 2 | 0.19 to 1.21 | −1.46 | 0.94 | 0.998 | Ta 51% |
| 3 | 0.34 to 1.35 | −1.85 | 1.21 | 0.997 | Ta 48% |
| 4 | 1.07 to 1.41 | −2.23 | 1.27 | 0.997 | Ta 46% |
| 5 | 1.19 to 1.52 | −1.61 | 0.91 | 0.996 | Ta 46% |
| 6 | 1.32 to 1.63 | −1.02 | 0.73 | 0.995 | Ta 42% |
| 7 | 1.36 to 1.69 | −0.63 | 0.60 | 0.995 | Ta 39% |
| 8 | 1.45 to 1.75 | −0.13 | 0.55 | 0.994 | Ta 33% |
| 9 | 1.63 to 1.86 | 0.04 | 0.35 | 0.993 | Au 34% |
| 10 | 1.70 to 1.91 | 0.30 | 0.26 | 0.993 | Au 42% |
| 11 | 1.79 to 1.98 | 0.39 | 0.26 | 0.992 | Au 47% |
| 12 | 1.88 to 2.02 | 0.48 | 0.22 | 0.992 | Au 48% |
| 13 | 1.94 to 2.09 | 0.49 | 0.23 | 0.991 | Au 45% |
| 14 | 1.99 to 2.17 | 0.58 | 0.23 | 0.991 | Au 43% |
| 15 | 2.05 to 2.23 | 0.66 | 0.25 | 0.990 | Ta 34% |
| 16 | 2.12 to 2.29 | 0.80 | 0.24 | 0.990 | Au 35% |
| 17 | 2.18 to 2.33 | 0.83 | 0.22 | 0.989 | Au 36% |
| 18 | 2.29 to 2.39 | 0.77 | 0.22 | 0.989 | Au 40% |
| 19 | 2.32 to 2.42 | 0.84 | 0.23 | 0.988 | Au 41% |
| 20 | 2.36 to 2.50 | 1.01 | 0.26 | 0.988 | Rb 35% |
| 21 | 2.39 to 2.54 | 0.84 | 0.24 | 0.987 | Au 31% |
| 22 | 2.45 to 2.61 | 0.90 | 0.21 | 0.987 | Rb 35% |
| 23 | 2.50 to 2.66 | 0.91 | 0.22 | 0.986 | Rb 34% |
| 24 | 2.56 to 2.72 | 0.94 | 0.27 | 0.985 | Rb 33% |
| 25 | 2.61 to 2.79 | 0.90 | 0.27 | 0.985 | Ta 33% |
| 26 | 2.67 to 2.87 | 1.06 | 0.25 | 0.984 | Rb 35% |
| 27 | 2.75 to 2.89 | 1.03 | 0.27 | 0.983 | Rb 34% |
| 28 | 2.81 to 2.95 | 1.03 | 0.29 | 0.983 | Ta 32% |
| 29 | 2.85 to 3.02 | 0.97 | 0.30 | 0.982 | Ta 29% |
| 30 | 2.89 to 3.06 | 1.10 | 0.30 | 0.981 | Ta 29% |
| 31 | 2.93 to 3.10 | 1.06 | 0.35 | 0.981 | K 25% |
| 32 | 3.02 to 3.15 | 1.12 | 0.31 | 0.980 | K 28% |
| 33 | 3.05 to 3.20 | 1.15 | 0.33 | 0.979 | K 30% |
| 34 | 3.11 to 3.26 | 1.09 | 0.38 | 0.979 | K 28% |
| 35 | 3.17 to 3.34 | 1.13 | 0.45 | 0.978 | K 28% |
| 36 | 3.23 to 3.39 | 1.27 | 0.43 | 0.977 | K 31% |
| 37 | 3.29 to 3.48 | 1.35 | 0.37 | 0.976 | K 29% |
| 38 | 3.36 to 3.52 | 1.25 | 0.43 | 0.975 | Ta 29% |
| 39 | 3.42 to 3.58 | 1.34 | 0.41 | 0.974 | K 28% |
| 40 | 3.49 to 3.62 | 1.33 | 0.43 | 0.973 | K 28% |
| 41 | 3.55 to 3.70 | 1.26 | 0.41 | 0.973 | K 26% |
| 42 | 3.59 to 3.75 | 1.33 | 0.38 | 0.972 | K 31% |
| 43 | 3.64 to 3.80 | 1.28 | 0.34 | 0.971 | K 36% |
| 44 | 3.71 to 3.90 | 1.07 | 0.54 | 0.970 | Ta 28% |
| 45 | 3.76 to 3.97 | 0.70 | 0.58 | 0.969 | Ta 29% |
| 46 | 3.81 to 4.05 | 0.75 | 0.57 | 0.968 | Ta 27% |
| 47 | 3.90 to 4.12 | 0.60 | 0.56 | 0.966 | O 31% |
| 48 | 3.98 to 4.19 | 0.72 | 0.45 | 0.965 | O 31% |
| 49 | 4.10 to 4.28 | 0.90 | 0.30 | 0.963 | Ta 28% |
| 50 | 4.16 to 4.38 | 1.08 | 0.28 | 0.962 | Ta 31% |
| 51 | 4.23 to 4.44 | 1.09 | 0.26 | 0.961 | Ta 31% |
| 52 | 4.35 to 4.54 | 1.23 | 0.22 | 0.959 | Ta 34% |
| 53 | 4.44 to 4.69 | 1.22 | 0.26 | 0.957 | Ta 35% |
| 54 | 4.51 to 4.77 | 1.21 | 0.28 | 0.955 | Ta 37% |
| 55 | 4.61 to 4.84 | 1.12 | 0.25 | 0.954 | Ta 39% |
| 56 | 4.69 to 4.91 | 1.21 | 0.36 | 0.952 | Ta 38% |
| 57 | 4.79 to 4.98 | 1.24 | 0.35 | 0.951 | Ta 39% |
| 58 | 4.84 to 5.06 | 1.16 | 0.31 | 0.949 | Ta 40% |
| 59 | 4.89 to 5.14 | 0.95 | 0.25 | 0.948 | Ta 42% |
| 60 | 4.98 to 5.22 | 0.82 | 0.21 | 0.946 | Ta 43% |
| 61 | 5.07 to 5.34 | 0.59 | 0.28 | 0.944 | Ta 42% |
| 62 | 5.17 to 5.43 | 0.72 | 0.27 | 0.942 | Ta 43% |
| 63 | 5.28 to 5.47 | 0.62 | 0.33 | 0.941 | O 41% |
| 64 | 5.33 to 5.52 | 0.61 | 0.36 | 0.939 | O 42% |
| 65 | 5.42 to 5.58 | 0.60 | 0.31 | 0.938 | O 42% |
| 66 | 5.48 to 5.67 | 0.60 | 0.30 | 0.936 | O 41% |
| 67 | 5.58 to 5.73 | 0.61 | 0.25 | 0.935 | Ta 44% |
| 68 | 5.64 to 5.82 | 0.61 | 0.26 | 0.933 | Ta 44% |
| 69 | 5.71 to 5.89 | 0.59 | 0.27 | 0.931 | O 44% |
| 70 | 5.80 to 5.99 | 0.65 | 0.21 | 0.929 | O 46% |
| 71 | 5.88 to 6.08 | 0.70 | 0.26 | 0.927 | O 45% |
| 72 | 5.99 to 6.17 | 0.62 | 0.21 | 0.925 | O 47% |
| 73 | 6.10 to 6.27 | 0.54 | 0.20 | 0.922 | O 53% |
| 74 | 6.18 to 6.39 | 0.62 | 0.26 | 0.920 | O 49% |
| 75 | 6.25 to 6.46 | 0.53 | 0.24 | 0.918 | O 49% |
| 76 | 6.30 to 6.56 | 0.52 | 0.25 | 0.916 | O 50% |
| 77 | 6.36 to 6.64 | 0.52 | 0.23 | 0.915 | O 49% |
| 78 | 6.44 to 6.72 | 0.49 | 0.23 | 0.913 | O 51% |
| 79 | 6.51 to 6.77 | 0.45 | 0.26 | 0.911 | O 51% |
| 80 | 6.60 to 6.87 | 0.42 | 0.21 | 0.909 | O 49% |
| 81 | 6.67 to 6.92 | 0.45 | 0.19 | 0.907 | O 48% |
| 82 | 6.80 to 6.99 | 0.54 | 0.24 | 0.904 | O 49% |
| 83 | 6.89 to 7.05 | 0.39 | 0.19 | 0.902 | O 54% |
| 84 | 6.99 to 7.21 | 0.35 | 0.19 | 0.900 | O 58% |
| 85 | 7.05 to 7.30 | 0.29 | 0.18 | 0.897 | O 59% |
| 86 | 7.18 to 7.34 | 0.25 | 0.17 | 0.895 | O 60% |
| 87 | 7.21 to 7.45 | 0.18 | 0.14 | 0.893 | O 67% |
| 88 | 7.28 to 7.51 | 0.22 | 0.14 | 0.891 | O 67% |
| 89 | 7.33 to 7.64 | 0.14 | 0.14 | 0.888 | O 70% |
| 90 | 7.42 to 7.71 | 0.15 | 0.15 | 0.885 | O 66% |
| 91 | 7.61 to 7.89 | 0.10 | 0.12 | 0.881 | O 70% |
| 92 | 7.70 to 7.97 | 0.20 | 0.14 | 0.879 | O 74% |
| 93 | 7.82 to 8.06 | 0.09 | 0.16 | 0.876 | O 81% |
| 94 | 7.88 to 8.13 | 0.13 | 0.14 | 0.874 | O 79% |
| 95 | 8.02 to 8.23 | 0.10 | 0.10 | 0.870 | O 80% |
| 96 | 8.16 to 8.40 | 0.11 | 0.09 | 0.866 | O 83% |
| 97 | 8.22 to 8.54 | 0.20 | 0.12 | 0.862 | O 85% |
| 98 | 8.46 to 8.63 | 0.21 | 0.09 | 0.858 | O 87% |
| 99 | 8.54 to 8.72 | 0.23 | 0.10 | 0.855 | O 88% |
| 100 | 8.61 to 8.82 | 0.16 | 0.09 | 0.853 | O 89% |
| 101 | 8.72 to 8.92 | 0.23 | 0.09 | 0.850 | O 89% |
| 102 | 8.80 to 8.98 | 0.22 | 0.09 | 0.847 | O 89% |
| 103 | 8.90 to 9.09 | 0.18 | 0.11 | 0.844 | O 91% |
| 104 | 8.95 to 9.16 | 0.22 | 0.10 | 0.842 | O 89% |
| 105 | 9.02 to 9.25 | 0.17 | 0.09 | 0.839 | O 90% |
| 106 | 9.12 to 9.32 | 0.19 | 0.09 | 0.837 | O 89% |
| 107 | 9.16 to 9.47 | 0.28 | 0.09 | 0.833 | O 90% |
| 108 | 9.35 to 9.58 | 0.29 | 0.07 | 0.830 | O 90% |
| 109 | 9.44 to 9.92 | 0.24 | 0.11 | 0.823 | O 90% |
| 110 | 9.61 to 9.99 | 0.32 | 0.09 | 0.818 | O 91% |
| 111 | 9.85 to 10.18 | 0.40 | 0.11 | 0.812 | O 94% |
| 112 | 9.98 to 10.32 | 0.46 | 0.11 | 0.805 | O 95% |
| 113 | 10.27 to 10.56 | 0.79 | 0.15 | 0.797 | O 92% |
| 114 | 10.39 to 10.76 | 0.66 | 0.11 | 0.792 | O 92% |
| 115 | 10.57 to 11.02 | 0.80 | 0.10 | 0.785 | O 88% |
| 116 | 10.83 to 11.15 | 0.74 | 0.10 | 0.777 | O 89% |
| 117 | 11.02 to 11.30 | 0.62 | 0.19 | 0.772 | O 91% |
| 118 | 11.14 to 11.38 | 0.67 | 0.19 | 0.768 | O 91% |
| 119 | 11.26 to 11.56 | 0.78 | 0.12 | 0.764 | O 91% |
| 120 | 11.41 to 11.58 | 0.54 | 0.17 | 0.760 | O 94% |
| 121 | 11.54 to 11.78 | 0.53 | 0.15 | 0.756 | O 94% |
| 122 | 11.64 to 11.93 | 0.70 | 0.15 | 0.750 | O 94% |
| 123 | 11.83 to 12.02 | 0.71 | 0.14 | 0.745 | O 93% |
| 124 | 12.08 to 12.31 | 0.94 | 0.18 | 0.736 | O 96% |
| 125 | 12.22 to 12.37 | 0.71 | 0.18 | 0.732 | O 96% |
| 126 | 12.31 to 12.49 | 0.87 | 0.25 | 0.728 | O 95% |
| 127 | 12.41 to 12.67 | 0.96 | 0.18 | 0.723 | O 94% |
| 128 | 12.58 to 12.93 | 1.27 | 0.07 | 0.714 | O 93% |
| 129 | 12.97 to 13.10 | 1.14 | 0.02 | 0.705 | O 95% |
| 130 | 13.07 to 13.37 | 1.09 | 0.04 | 0.699 | O 93% |
| 131 | 13.59 to 14.02 | 0.95 | 0.03 | 0.680 | O 93% |
| 132 | 13.90 to 14.27 | 0.93 | 0.02 | 0.669 | O 93% |
| 133 | 14.83 to 14.95 | 0.92 | 0.01 | 0.637 | O 93% |
| 134 | 14.98 to 15.19 | 0.89 | 0.02 | 0.630 | O 94% |
| 135 | 15.75 to 15.90 | 1.15 | 0.05 | 0.602 | O 96% |
| 136 | 15.88 to 16.01 | 0.90 | 0.05 | 0.597 | O 97% |
| 137 | 15.93 to 16.12 | 0.92 | 0.05 | 0.595 | O 96% |
| 138 | 16.10 to 16.42 | 1.13 | 0.06 | 0.587 | O 92% |
| 139 | 16.35 to 16.54 | 1.22 | 0.09 | 0.578 | O 92% |
| 140 | 16.47 to 16.70 | 1.20 | 0.13 | 0.574 | O 93% |
| 141 | 16.59 to 16.74 | 0.99 | 0.21 | 0.571 | O 95% |
| 142 | 16.69 to 16.86 | 0.91 | 0.17 | 0.568 | O 95% |
| 143 | 16.82 to 16.93 | 1.14 | 0.15 | 0.563 | O 96% |
| 144 | 16.88 to 17.04 | 1.05 | 0.11 | 0.560 | O 96% |
| 145 | 16.95 to 17.20 | 0.93 | 0.11 | 0.556 | O 96% |
| 146 | 17.04 to 17.37 | 0.96 | 0.08 | 0.550 | O 96% |
| 147 | 17.17 to 17.47 | 0.97 | 0.06 | 0.546 | O 93% |
| 148 | 17.34 to 18.16 | 0.82 | 0.13 | 0.537 | O 94% |
| 149 | 18.12 to 18.44 | 0.84 | 0.03 | 0.511 | O 97% |
| 150 | 18.39 to 18.51 | 0.84 | 0.08 | 0.507 | O 98% |
| 151 | 18.44 to 18.65 | 0.96 | 0.12 | 0.503 | O 97% |
| 152 | 18.58 to 18.79 | 0.95 | 0.11 | 0.499 | O 97% |
| 153 | 18.73 to 18.90 | 1.06 | 0.16 | 0.494 | O 96% |
| 154 | 18.81 to 18.95 | 1.10 | 0.12 | 0.491 | O 97% |
| 155 | 18.89 to 19.13 | 1.05 | 0.10 | 0.487 | O 97% |
| 156 | 19.05 to 19.29 | 0.98 | 0.04 | 0.481 | O 97% |
| 157 | 19.22 to 19.44 | 0.99 | 0.08 | 0.476 | O 97% |
| 158 | 19.35 to 19.60 | 1.12 | 0.09 | 0.471 | O 96% |
| 159 | 19.55 to 19.70 | 1.21 | 0.05 | 0.467 | O 96% |
| 160 | 19.64 to 19.91 | 1.16 | 0.04 | 0.461 | O 97% |
| 161 | 19.85 to 19.97 | 1.15 | 0.02 | 0.457 | O 97% |
| 162 | 19.95 to 20.06 | 1.15 | 0.01 | 0.454 | O 97% |
| 163 | 20.00 to 21.88 | 0.86 | 0.12 | 0.424 | O 96% |
| 164 | 21.07 to 22.70 | 0.74 | 0.05 | 0.391 | O 95% |
| 165 | 22.06 to 22.95 | 0.79 | 0.05 | 0.372 | O 95% |
| 166 | 23.03 to 23.50 | 1.01 | 0.05 | 0.353 | O 95% |
| 167 | 23.18 to 23.82 | 0.94 | 0.07 | 0.346 | O 94% |
| 168 | 23.46 to 24.64 | 0.78 | 0.08 | 0.326 | O 94% |
| 169 | 24.58 to 24.97 | 0.64 | 0.05 | 0.311 | O 95% |
| 170 | 24.74 to 25.17 | 0.63 | 0.04 | 0.307 | O 96% |
| 171 | 24.85 to 26.00 | 0.72 | 0.04 | 0.298 | O 96% |
| 172 | 25.72 to 26.32 | 0.78 | 0.01 | 0.279 | O 99% |
| 173 | 26.18 to 26.78 | 0.77 | 0.02 | 0.268 | O 98% |
| 174 | 26.40 to 26.95 | 0.76 | 0.03 | 0.262 | O 98% |
| 175 | 26.86 to 27.22 | 0.82 | 0.03 | 0.255 | O 97% |
| 176 | 26.98 to 27.30 | 0.84 | 0.04 | 0.251 | O 97% |
| 177 | 27.13 to 27.58 | 0.87 | 0.03 | 0.247 | O 97% |
| 178 | 27.92 to 28.15 | 0.83 | 0.03 | 0.233 | O 99% |
| 179 | 28.23 to 28.44 | 0.71 | 0.02 | 0.226 | O 98% |
| 180 | 28.44 to 28.77 | 0.76 | 0.02 | 0.221 | O 98% |

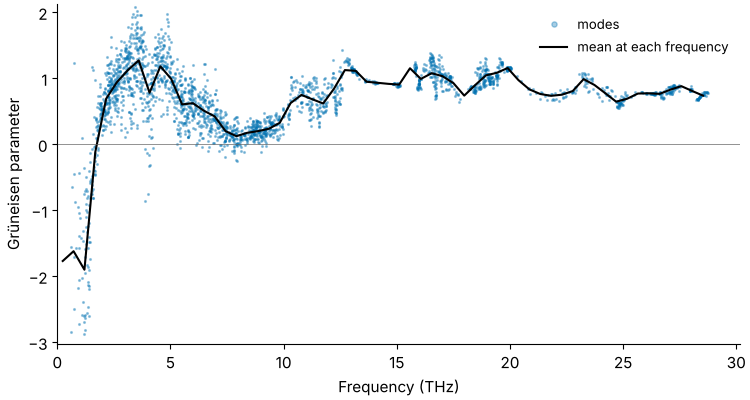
The volume Grüneisen parameters of 2,500 modes of S25 picked at random from the mesh, of which 17 lie outside the plot. A positive one softens as the crystal swells. Modes with a negative one hold 7.5% of the heat capacity at 300 K.

#### Expansion to first order

Warming at a fixed cell builds up a thermal pressure, positive in compression, whose slope with temperature is Σ c·γᵢ/V over the modes, where c is a mode's heat capacity. Letting the cell yield turns that into α = S·Σ c·γ/V. At 300 K, Cv = 2.3511 k per atom and V = 15.648 Å³ per atom, so Cv/V = 2.0744 MPa/K.

| Direction | γ, weighted by heat capacity | Thermal pressure's slope (MPa/K) | α (10⁻⁶/K) |
| --- | --- | --- | --- |
| xx | 0.563 | 1.167 | 1.88 |
| yy | 0.743 | 1.540 | 10.14 |
| zz | 0.558 | 1.157 | 4.88 |
| yz | −0.150 | −0.312 | −10.91 |
| xz | 0.065 | 0.135 | 12.27 |
| xy | −0.039 | −0.082 | −18.30 |

The first three add up to a volume coefficient of 16.9×10⁻⁶/K, and the shears are engineering strains. The tensor's principal values are −4.8, 1.5, 20.2×10⁻⁶/K. Zero-point motion alone swells the static cell by 0.51% in volume. The heat capacity at constant pressure adds T·V·α·C·α, which is 0.0102 k per atom at 300 K.

| T (K) | γ = αBV/Cv | α along a (10⁻⁶/K) | along b | along c | α volume | Volume over the static one (%) | Cp (J/(K mol of atoms)) |
| --- | --- | --- | --- | --- | --- | --- | --- |
| 30 | 0.428 | −0.33 | 2.93 | 0.71 | 1.17 | 0.508 | 2.216 |
| 40 | 0.614 | −0.24 | 4.73 | 1.32 | 2.70 | 0.510 | 3.552 |
| 50 | 0.696 | −0.13 | 6.32 | 1.92 | 4.17 | 0.513 | 4.847 |
| 75 | 0.742 | 0.08 | 9.27 | 3.12 | 7.09 | 0.527 | 7.738 |
| 100 | 0.732 | 0.25 | 11.17 | 3.99 | 9.15 | 0.548 | 10.119 |
| 125 | 0.719 | 0.44 | 12.46 | 4.66 | 10.73 | 0.573 | 12.077 |
| 150 | 0.711 | 0.66 | 13.38 | 5.19 | 12.04 | 0.601 | 13.716 |
| 200 | 0.703 | 1.11 | 14.60 | 6.00 | 14.14 | 0.667 | 16.300 |
| 250 | 0.700 | 1.53 | 15.37 | 6.56 | 15.72 | 0.742 | 18.209 |
| 300 | 0.699 | 1.88 | 15.88 | 6.97 | 16.90 | 0.823 | 19.633 |
| 350 | 0.698 | 2.15 | 16.24 | 7.26 | 17.79 | 0.910 | 20.704 |
| 400 | 0.698 | 2.36 | 16.49 | 7.47 | 18.46 | 1.001 | 21.520 |
| 450 | 0.698 | 2.53 | 16.68 | 7.64 | 18.98 | 1.095 | 22.150 |
| 500 | 0.697 | 2.66 | 16.82 | 7.76 | 19.38 | 1.191 | 22.645 |
| 600 | 0.697 | 2.85 | 17.01 | 7.94 | 19.95 | 1.387 | 23.359 |
| 700 | 0.697 | 2.98 | 17.13 | 8.05 | 20.32 | 1.589 | 23.840 |
| 800 | 0.697 | 3.06 | 17.22 | 8.13 | 20.57 | 1.793 | 24.183 |
| 900 | 0.697 | 3.12 | 17.27 | 8.18 | 20.75 | 2.000 | 24.439 |
| 1000 | 0.696 | 3.17 | 17.32 | 8.22 | 20.88 | 2.208 | 24.638 |

Under 30 K the mesh is too coarse for the few modes that count.

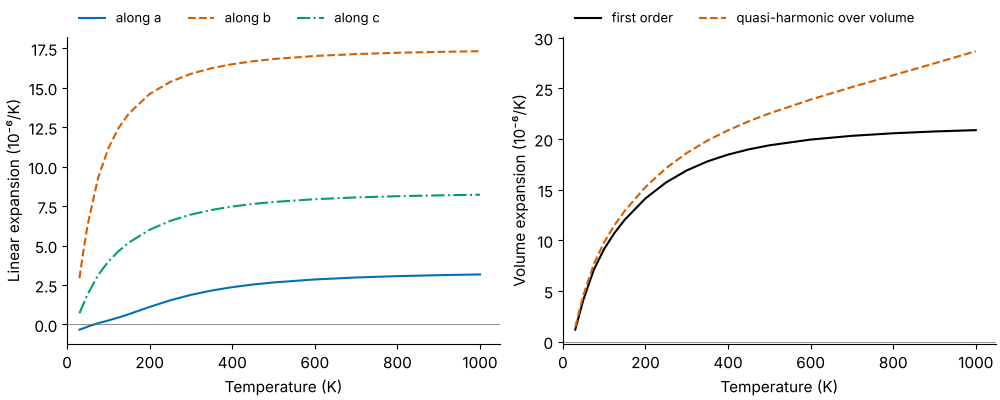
The coefficients of thermal expansion of S25, along the conventional cell's axes to first order (left) and of its volume (right). The quasi-harmonic curve ends where its least free energy leaves the volumes in the fit, or at 1,000 K.

#### The quasi-harmonic approximation over volume

At each of these volumes the cell's shape and the atoms were relaxed in the static potential, and the phonons were calculated again. Energies are in meV per atom, the static one being measured from the static minimum.

| Change (%) | Volume (Å³/atom) | Static energy | Static pressure (GPa) | Lowest mode (THz) | Mean (THz) | Phonons' free energy at 0 K | 300 K | 600 K | 900 K | In the fit |
| --- | --- | --- | --- | --- | --- | --- | --- | --- | --- | --- |
| −3.5 | 15.100 | 5.31 | 3.143 | 0.07 | 10.210 | 63.34 | 26.40 | −72.80 | −208.90 | yes |
| −2.0 | 15.335 | 1.71 | 1.772 | 0.07 | 10.113 | 62.74 | 25.51 | −74.25 | −210.98 | yes |
| −1.0 | 15.492 | 0.42 | 0.874 | 0.07 | 10.046 | 62.32 | 24.88 | −75.30 | −212.48 | yes |
| 0.0 | 15.648 | 0.00 | 0.000 | 0.05 | 9.978 | 61.90 | 24.22 | −76.41 | −214.09 | yes |
| 1.0 | 15.805 | 0.41 | −0.841 | 0.06 | 9.910 | 61.48 | 23.52 | −77.58 | −215.78 | yes |
| 2.0 | 15.961 | 1.63 | −1.645 | 0.06 | 9.842 | 61.05 | 22.80 | −78.82 | −217.56 | yes |
| 3.5 | 16.196 | 4.88 | −2.773 | 0.06 | 9.741 | 60.43 | 21.68 | −80.74 | −220.35 | yes |
| 5.0 | 16.430 | 9.71 | −3.802 | 0.04 | 9.645 | 59.83 | 20.55 | −82.71 | −223.22 | yes |
| 7.0 | 16.743 | 18.35 | −5.012 | 0.03i | 9.520 | 59.06 | 18.94 | −85.58 | −227.40 | no |
| 9.5 | 17.135 | 32.13 | −6.213 | 0.07i | 9.379 | 58.18 | 16.79 | −89.49 | −233.16 | no |

Modes that are imaginary or under 0.1 THz are left out of the sums, and take their entropy with them. So the fit uses the longest run of volumes round the static one in which a real lowest mode keeps a third of its frequency, the share that is left out changes by under 0.05%, the cell relaxed, and the results lie on smooth curves.

The static energy is fitted by a third-order Birch–Murnaghan curve, which gives the calculated pressures within 0.05 GPa, and the phonons' free energy by a parabola, which misses it at 300 K by at most 0.019 meV per atom. Their sum F is least at the equilibrium volume. There B = V·∂²F/∂V², α = (∂s/∂V)/B with s the entropy, and Cp = Cv + T·V·B·α².

| T (K) | Volume (Å³/atom) | B (GPa) | α volume (10⁻⁶/K) | The same to first order | Cp (J/(K mol of atoms)) |
| --- | --- | --- | --- | --- | --- |
| 0 | 15.7261 | 83.5 | 0.0 | 0.0 | 0.000 |
| 50 | 15.7275 | 83.3 | 4.6 | 4.2 | 4.875 |
| 75 | 15.7298 | 83.1 | 7.7 | 7.1 | 7.767 |
| 100 | 15.7331 | 82.8 | 9.8 | 9.1 | 10.146 |
| 125 | 15.7375 | 82.5 | 11.5 | 10.7 | 12.105 |
| 150 | 15.7421 | 82.1 | 12.9 | 12.0 | 13.745 |
| 200 | 15.7534 | 81.5 | 15.3 | 14.1 | 16.332 |
| 250 | 15.7660 | 80.8 | 17.1 | 15.7 | 18.243 |
| 300 | 15.7803 | 80.1 | 18.6 | 16.9 | 19.669 |
| 350 | 15.7956 | 79.3 | 19.8 | 17.8 | 20.741 |
| 400 | 15.8116 | 78.6 | 20.9 | 18.5 | 21.559 |
| 450 | 15.8286 | 77.8 | 21.7 | 19.0 | 22.192 |
| 500 | 15.8459 | 77.1 | 22.5 | 19.4 | 22.691 |
| 600 | 15.8828 | 75.5 | 23.9 | 19.9 | 23.417 |
| 700 | 15.9220 | 74.0 | 25.1 | 20.3 | 23.917 |
| 800 | 15.9629 | 72.3 | 26.3 | 20.6 | 24.285 |
| 900 | 16.0058 | 70.7 | 27.5 | 20.7 | 24.573 |
| 1000 | 16.0507 | 69.0 | 28.7 | 20.9 | 24.812 |

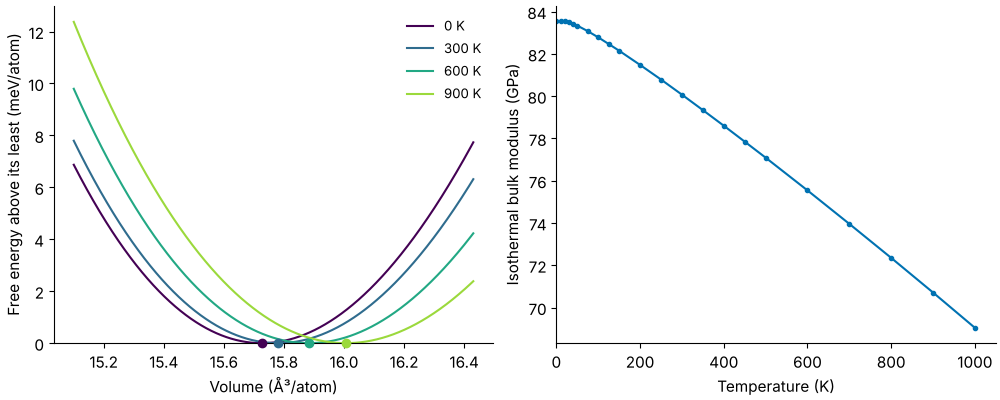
The fitted quasi-harmonic free energy of S25 against volume, each curve measured from its own lowest value, with a dot on each minimum that lies inside the range (left). The bulk modulus is the curvature at the minimum (right).

#### Error bars

The first-order calculation was repeated with a supercell of 1260 atoms, a mesh of 6×6×4 and strains of ±1.0%. Its lowest mode is 0.16i THz. At 300 K the two runs give the following.

| Run | α along a (10⁻⁶/K) | along b | along c | α volume | γ = αBV/Cv | Static B (GPa) | Cp (J/(K mol of atoms)) | Entropy (J/(K mol of atoms)) |
| --- | --- | --- | --- | --- | --- | --- | --- | --- |
| Main | 1.88 | 15.88 | 6.97 | 16.90 | 0.70 | 85.81 | 19.63 | 24.23 |
| Repeated | 1.61 | 16.10 | 6.78 | 16.62 | 0.69 | 85.80 | 19.63 | 24.24 |

The fit over volume was repeated without an outer volume.

| Fit | B (GPa) | α volume (10⁻⁶/K) |
| --- | --- | --- |
| All volumes | 80.07 | 18.62 |
| Without the smallest | 80.84 | 18.51 |
| Without the largest | 80.20 | 18.74 |

| Value | Source | Arithmetic | Change |
| --- | --- | --- | --- |
| Volume expansion, first order (10⁻⁶/K) | supercell, mesh and strain | 16.62 − 16.90 | −0.28 |
| Volume expansion, first order (10⁻⁶/K) | the two theories | 18.62 − 16.90 | 1.72 |
| Volume expansion, quasi-harmonic over volume (10⁻⁶/K) | the two theories | 16.90 − 18.62 | −1.72 |
| Volume expansion, quasi-harmonic over volume (10⁻⁶/K) | the fit's range | 18.74 − 18.62 | 0.12 |
| Grüneisen parameter, αBV/Cv | supercell, mesh and strain | 0.69 − 0.70 | −0.01 |
| Grüneisen parameter, αBV/Cv | the two theories | 1.72 × 0.0414, which is BV/Cv in 10⁶ K | 0.07 |
| Cp (J/(K mol of atoms)) | supercell, mesh and strain | 19.63 − 19.63 | 0.00 |
| Cp (J/(K mol of atoms)) | the expansion's bar | 2 × 1.74/26.41 × 0.08, which is Cp − Cv; 26.41 is the sum of the principal expansions without their signs | 0.01 |
| Vibrational entropy (J/(K mol of atoms)) | supercell, mesh and strain | 24.24 − 24.23 | 0.01 |
| Static bulk modulus (GPa) | supercell, mesh and strain | 85.80 − 85.81 | −0.01 |
| Bulk modulus, quasi-harmonic over volume (GPa) | the fit's range | 80.84 − 80.07 | 0.77 |

A value's bar is the root of the sum of the squares of its changes, and at least one in the last place that is printed.

### The polymorph's values

| At 300 K | Value | Error bar | The bar covers |
| --- | --- | --- | --- |
| Volume expansion, first order (10⁻⁶/K) | 16.9 | ±1.7 | supercell, mesh and strain; the two theories |
| Volume expansion, quasi-harmonic over volume (10⁻⁶/K) | 18.6 | ±1.7 | the two theories; the fit's range |
| Grüneisen parameter, αBV/Cv | 0.70 | ±0.07 | supercell, mesh and strain; the two theories |
| Cp (J/(K mol of atoms)) | 19.63 | ±0.01 | supercell, mesh and strain; the expansion's bar |
| Vibrational entropy (J/(K mol of atoms)) | 24.23 | ±0.01 | supercell, mesh and strain |
| Static bulk modulus (GPa) | 85.8 | ±0.1 | supercell, mesh and strain |
| Bulk modulus, quasi-harmonic over volume (GPa) | 80.1 | ±0.8 | the fit's range |
| Cp (J/(g K)) | 0.292 | ±0.001 | supercell, mesh and strain; the expansion's bar |
| Debye temperature of the hot limit, from the mean square frequency (K) | 768 | not calculated | nothing |

The linear expansion of S25 at 300 K, to first order and in 10⁻⁶/K, is:

| Run | Along a | Along b | Along c | Least principal value | Middle | Greatest |
| --- | --- | --- | --- | --- | --- | --- |
| Main | 1.9 | 15.9 | 7.0 | −4.8 | 1.5 | 20.2 |
| Repeated with other settings | 1.6 | 16.1 | 6.8 | −4.9 | 1.2 | 20.3 |

As a test, six supercells were drawn from the harmonic phonons' own distribution of displacements, with zero-point motion. This is the rms force that the harmonic constants miss in them, as a share of the whole, at the first of 100, 300 and 600 K where it passes 40%. The test's supercell is smaller than the phonons', and has harmonic constants of its own. A large share need not shift an element's mean frequency much.

| T (K) | All atoms of S25 | O | K | Rb | Ta | Au |
| --- | --- | --- | --- | --- | --- | --- |
| 600 | 31% | 30% | 40% | 41% | 32% | 25% |

No bar covers anharmonicity beyond the quasi-harmonic level or the functional's error. For Rb in S25 41% of the rms force isn't harmonic at 600 K, so that element's motion is rough from there. No separate long-range electric term is added to the phonons, so the splitting of longitudinal from transverse optical modes is missing at Γ and rough near it. Values above room temperature assume that the phase survives.

## Thermal conductivity of the lattice of polymorph S25

The phonons here are calculated in the learned interatomic potential that was used for the structure search.

Phonons carry heat in two ways. Each mode travels as a particle until it is scattered, which gives κ = Σ c·v·v·τ/V from its heat capacity c, group velocity v and lifetime τ. Where branches lie closer together than their widths, heat also passes between them like a wave. That second part, the coherence, comes from the terms of the Green–Kubo formula that join two different branches at one wave vector, each weighted by a Lorentzian of their difference in frequency with the sum of their widths. It is negligible in simple crystals, but its share grows with temperature, and it can dominate in large or soft cells. Both need the modes' widths, and so the cubic part of the energy.

### Polymorph S25

The structure (60 atoms in the primitive cell) is at rest in the potential, and its harmonic constants come from a supercell of 2400 atoms.

#### How anharmonic it is

Six supercells were drawn at each temperature from the harmonic phonons' own distribution of displacements, with zero-point motion and without modes under 0.3 THz. The measure is the rms of the force that the harmonic constants miss, over the rms of the whole force. The test's supercell is smaller than the phonons', and has harmonic constants of its own. Perturbation theory is taken here to be rough where that passes 0.4.

| T (K) | All atoms | O | K | Rb | Ta | Au |
| --- | --- | --- | --- | --- | --- | --- |
| 100 | 0.169 | 0.144 | 0.208 | 0.190 | 0.209 | 0.184 |
| 300 | 0.216 | 0.195 | 0.274 | 0.296 | 0.240 | 0.213 |
| 600 | 0.309 | 0.296 | 0.397 | 0.408 | 0.323 | 0.255 |

#### Third-order force constants

Each atom of the primitive cell was moved by ±0.03 Å along each axis, together with each atom within 5.73 Å of it, in a supercell of 180 atoms. That took 106,200 supercells. From the force F on a third atom, Φ = −[F(+,+) − F(+,−) − F(−,+) + F(−,−)]/(4h²), where h is the step. The constants were kept for the 70,782 ordered sets of three atoms, the first in the primitive cell, that all lie within that range of one another. They should not depend on the order of the three, and averaging over the orders changed them by 0.38%. They should also sum to zero over any one atom, since moving the whole crystal costs nothing. The cut-off breaks that rule slightly, and restoring it changed them by 1.39%.

#### Widths

A mode decays into two others, or merges with one, at a rate given by the golden rule, and its width is that rate over 2π. The sum runs over a mesh of 48 wave vectors, of which 26 are distinct, with tetrahedra for the conservation of energy. Natural isotopes add a width that doesn't depend on temperature. Widths here are full widths in THz, and a lifetime is τ = 1/(2π × width). These are the optical modes at Γ. The rule fails for a mode that is wider than its frequency, and overstates the isotopes' width in a flat branch. No separate long-range electric term is added to the phonons, so the splitting of longitudinal from transverse optical modes is missing at Γ and rough near it.

| Mode | THz | Width at 100 K | 300 K | 600 K | From isotopes | Lifetime at 300 K (ps) |
| --- | --- | --- | --- | --- | --- | --- |
| 4 | 1.18 | 0.0079 | 0.0289 | 0.0593 | 0.0000 | 5.50 |
| 5 | 1.32 | 0.0084 | 0.0317 | 0.0656 | 0.0000 | 5.01 |
| 6 | 1.38 | 0.0045 | 0.0187 | 0.0398 | 0.0000 | 8.48 |
| 7 | 1.39 | 0.0113 | 0.0410 | 0.0843 | 0.0000 | 3.88 |
| 8 | 1.50 | 0.0091 | 0.0340 | 0.0704 | 0.0000 | 4.68 |
| 9 | 1.74 | 0.0102 | 0.0394 | 0.0819 | 0.0001 | 4.03 |
| 10 | 1.87 | 0.0091 | 0.0360 | 0.0756 | 0.0001 | 4.40 |
| 11 | 1.96 | 0.0042 | 0.0180 | 0.0387 | 0.0000 | 8.81 |
| 12 | 2.02 | 0.0058 | 0.0237 | 0.0499 | 0.0000 | 6.72 |
| 13 | 2.05 | 0.0100 | 0.0410 | 0.0859 | 0.0000 | 3.88 |
| 14 | 2.14 | 0.0076 | 0.0303 | 0.0636 | 0.0000 | 5.25 |
| 15 | 2.19 | 0.0167 | 0.0613 | 0.1259 | 0.0002 | 2.59 |
| 16 | 2.22 | 0.0061 | 0.0267 | 0.0574 | 0.0000 | 5.95 |
| 17 | 2.31 | 0.0134 | 0.0493 | 0.1020 | 0.0004 | 3.20 |
| 18 | 2.34 | 0.0114 | 0.0457 | 0.0963 | 0.0002 | 3.47 |
| 19 | 2.37 | 0.0117 | 0.0450 | 0.0933 | 0.0002 | 3.52 |
| 20 | 2.46 | 0.0091 | 0.0357 | 0.0748 | 0.0004 | 4.41 |
| 21 | 2.48 | 0.0141 | 0.0518 | 0.1069 | 0.0003 | 3.05 |
| 22 | 2.48 | 0.0127 | 0.0468 | 0.0965 | 0.0003 | 3.38 |
| 23 | 2.55 | 0.0144 | 0.0566 | 0.1182 | 0.0007 | 2.78 |
| 24 | 2.59 | 0.0096 | 0.0402 | 0.0855 | 0.0004 | 3.92 |
| 25 | 2.63 | 0.0124 | 0.0498 | 0.1045 | 0.0001 | 3.19 |
| 26 | 2.74 | 0.0096 | 0.0379 | 0.0797 | 0.0002 | 4.18 |
| 27 | 2.77 | 0.0180 | 0.0688 | 0.1430 | 0.0002 | 2.31 |
| 28 | 2.89 | 0.0149 | 0.0623 | 0.1310 | 0.0006 | 2.53 |
| 29 | 2.91 | 0.0168 | 0.0665 | 0.1391 | 0.0003 | 2.38 |
| 30 | 2.97 | 0.0177 | 0.0654 | 0.1346 | 0.0009 | 2.40 |
| 31 | 2.97 | 0.0124 | 0.0487 | 0.1017 | 0.0004 | 3.24 |
| 32 | 3.02 | 0.0129 | 0.0519 | 0.1092 | 0.0003 | 3.05 |
| 33 | 3.08 | 0.0182 | 0.0682 | 0.1405 | 0.0028 | 2.24 |
| 34 | 3.17 | 0.0175 | 0.0683 | 0.1416 | 0.0007 | 2.31 |
| 35 | 3.17 | 0.0174 | 0.0679 | 0.1408 | 0.0006 | 2.32 |
| 36 | 3.29 | 0.0155 | 0.0595 | 0.1242 | 0.0004 | 2.66 |
| 37 | 3.29 | 0.0195 | 0.0701 | 0.1447 | 0.0010 | 2.24 |
| 38 | 3.48 | 0.0157 | 0.0638 | 0.1339 | 0.0005 | 2.47 |
| 39 | 3.55 | 0.0190 | 0.0719 | 0.1497 | 0.0013 | 2.17 |
| 40 | 3.60 | 0.0276 | 0.0998 | 0.2056 | 0.0018 | 1.57 |
| 41 | 3.67 | 0.0202 | 0.0754 | 0.1570 | 0.0017 | 2.06 |
| 42 | 3.73 | 0.0328 | 0.1155 | 0.2380 | 0.0015 | 1.36 |
| 43 | 3.76 | 0.0232 | 0.0857 | 0.1770 | 0.0005 | 1.84 |
| 44 | 3.76 | 0.0258 | 0.0952 | 0.1973 | 0.0002 | 1.67 |
| 45 | 3.87 | 0.0277 | 0.0986 | 0.2034 | 0.0004 | 1.61 |
| 46 | 3.92 | 0.0220 | 0.0816 | 0.1695 | 0.0002 | 1.95 |
| 47 | 4.06 | 0.0290 | 0.0987 | 0.2017 | 0.0005 | 1.60 |
| 48 | 4.08 | 0.0274 | 0.1046 | 0.2172 | 0.0003 | 1.52 |
| 49 | 4.29 | 0.0310 | 0.1104 | 0.2274 | 0.0005 | 1.43 |
| 50 | 4.34 | 0.0267 | 0.0931 | 0.1929 | 0.0004 | 1.70 |
| 51 | 4.41 | 0.0501 | 0.1716 | 0.3508 | 0.0002 | 0.926 |
| 52 | 4.48 | 0.0389 | 0.1358 | 0.2791 | 0.0005 | 1.17 |
| 53 | 4.60 | 0.0458 | 0.1536 | 0.3159 | 0.0002 | 1.04 |
| 54 | 4.63 | 0.0365 | 0.1296 | 0.2687 | 0.0004 | 1.22 |
| 55 | 4.67 | 0.0351 | 0.1249 | 0.2586 | 0.0001 | 1.27 |
| 56 | 4.81 | 0.0428 | 0.1434 | 0.2943 | 0.0007 | 1.10 |
| 57 | 4.83 | 0.0311 | 0.1104 | 0.2290 | 0.0007 | 1.43 |
| 58 | 4.98 | 0.0352 | 0.1239 | 0.2577 | 0.0009 | 1.27 |
| 59 | 5.07 | 0.0464 | 0.1586 | 0.3264 | 0.0004 | 1.00 |
| 60 | 5.15 | 0.0621 | 0.2102 | 0.4313 | 0.0005 | 0.755 |
| 61 | 5.32 | 0.0356 | 0.1288 | 0.2681 | 0.0002 | 1.23 |
| 62 | 5.34 | 0.0340 | 0.1166 | 0.2412 | 0.0007 | 1.36 |
| 63 | 5.46 | 0.0356 | 0.1259 | 0.2622 | 0.0003 | 1.26 |
| 64 | 5.50 | 0.0453 | 0.1587 | 0.3281 | 0.0005 | 1.000 |
| 65 | 5.55 | 0.0459 | 0.1487 | 0.3037 | 0.0005 | 1.07 |
| 66 | 5.67 | 0.0601 | 0.1944 | 0.3981 | 0.0004 | 0.817 |
| 67 | 5.69 | 0.0481 | 0.1636 | 0.3383 | 0.0002 | 0.971 |
| 68 | 5.70 | 0.0385 | 0.1337 | 0.2767 | 0.0003 | 1.19 |
| 69 | 5.86 | 0.0452 | 0.1512 | 0.3118 | 0.0003 | 1.05 |
| 70 | 5.91 | 0.0454 | 0.1547 | 0.3194 | 0.0006 | 1.02 |
| 71 | 5.94 | 0.0359 | 0.1259 | 0.2613 | 0.0002 | 1.26 |
| 72 | 6.04 | 0.0466 | 0.1498 | 0.3079 | 0.0001 | 1.06 |
| 73 | 6.18 | 0.0427 | 0.1447 | 0.3016 | 0.0006 | 1.10 |
| 74 | 6.27 | 0.0459 | 0.1516 | 0.3137 | 0.0002 | 1.05 |
| 75 | 6.28 | 0.0513 | 0.1793 | 0.3729 | 0.0002 | 0.887 |
| 76 | 6.32 | 0.0648 | 0.2022 | 0.4170 | 0.0002 | 0.786 |
| 77 | 6.37 | 0.0492 | 0.1631 | 0.3383 | 0.0002 | 0.974 |
| 78 | 6.40 | 0.0376 | 0.1317 | 0.2748 | 0.0007 | 1.20 |
| 79 | 6.55 | 0.0572 | 0.1873 | 0.3895 | 0.0006 | 0.847 |
| 80 | 6.57 | 0.0559 | 0.1864 | 0.3857 | 0.0002 | 0.853 |
| 81 | 6.77 | 0.0564 | 0.1803 | 0.3727 | 0.0004 | 0.881 |
| 82 | 6.95 | 0.0422 | 0.1437 | 0.3065 | 0.0002 | 1.11 |
| 83 | 6.98 | 0.0443 | 0.1424 | 0.2959 | 0.0003 | 1.12 |
| 84 | 7.01 | 0.0565 | 0.1811 | 0.3743 | 0.0003 | 0.877 |
| 85 | 7.03 | 0.0708 | 0.2141 | 0.4387 | 0.0001 | 0.743 |
| 86 | 7.19 | 0.0639 | 0.1977 | 0.4074 | 0.0002 | 0.804 |
| 87 | 7.23 | 0.0651 | 0.1977 | 0.4064 | 0.0003 | 0.804 |
| 88 | 7.28 | 0.0716 | 0.2209 | 0.4556 | 0.0004 | 0.719 |
| 89 | 7.37 | 0.0682 | 0.2036 | 0.4166 | 0.0006 | 0.780 |
| 90 | 7.43 | 0.0752 | 0.2354 | 0.4864 | 0.0006 | 0.674 |
| 91 | 7.88 | 0.0529 | 0.1713 | 0.3590 | 0.0005 | 0.927 |
| 92 | 7.89 | 0.0617 | 0.1909 | 0.3987 | 0.0003 | 0.832 |
| 93 | 7.96 | 0.0783 | 0.2365 | 0.4851 | 0.0007 | 0.671 |
| 94 | 8.00 | 0.0738 | 0.2216 | 0.4564 | 0.0007 | 0.716 |
| 95 | 8.11 | 0.0802 | 0.2466 | 0.5160 | 0.0005 | 0.644 |
| 96 | 8.16 | 0.0674 | 0.1993 | 0.4125 | 0.0004 | 0.797 |
| 97 | 8.20 | 0.0513 | 0.1579 | 0.3281 | 0.0001 | 1.01 |
| 98 | 8.47 | 0.0738 | 0.2256 | 0.4685 | 0.0002 | 0.705 |
| 99 | 8.65 | 0.0734 | 0.2228 | 0.4607 | 0.0015 | 0.710 |
| 100 | 8.74 | 0.0632 | 0.1988 | 0.4133 | 0.0009 | 0.797 |
| 101 | 8.87 | 0.0730 | 0.2285 | 0.4737 | 0.0012 | 0.693 |
| 102 | 8.93 | 0.1017 | 0.2652 | 0.5306 | 0.0022 | 0.595 |
| 103 | 8.98 | 0.0879 | 0.2508 | 0.5112 | 0.0013 | 0.631 |
| 104 | 8.99 | 0.0620 | 0.1877 | 0.3873 | 0.0010 | 0.844 |
| 105 | 9.13 | 0.0718 | 0.2143 | 0.4438 | 0.0009 | 0.740 |
| 106 | 9.18 | 0.0742 | 0.2266 | 0.4678 | 0.0012 | 0.699 |
| 107 | 9.33 | 0.0717 | 0.2251 | 0.4722 | 0.0016 | 0.702 |
| 108 | 9.33 | 0.0696 | 0.2063 | 0.4262 | 0.0018 | 0.765 |
| 109 | 9.62 | 0.0787 | 0.2313 | 0.4766 | 0.0003 | 0.687 |
| 110 | 9.70 | 0.0770 | 0.2401 | 0.5007 | 0.0006 | 0.661 |
| 111 | 9.86 | 0.0727 | 0.2237 | 0.4643 | 0.0003 | 0.710 |
| 112 | 10.27 | 0.0945 | 0.2979 | 0.6172 | 0.0000 | 0.534 |
| 113 | 10.46 | 0.1049 | 0.3192 | 0.6561 | 0.0018 | 0.496 |
| 114 | 10.72 | 0.0839 | 0.2562 | 0.5279 | 0.0006 | 0.620 |
| 115 | 10.82 | 0.0887 | 0.2651 | 0.5468 | 0.0031 | 0.593 |
| 116 | 10.86 | 0.0744 | 0.2330 | 0.4880 | 0.0003 | 0.682 |
| 117 | 11.11 | 0.0736 | 0.2242 | 0.4640 | 0.0010 | 0.706 |
| 118 | 11.15 | 0.0986 | 0.3049 | 0.6281 | 0.0032 | 0.517 |
| 119 | 11.25 | 0.0698 | 0.2010 | 0.4169 | 0.0029 | 0.780 |
| 120 | 11.56 | 0.0702 | 0.2025 | 0.4186 | 0.0020 | 0.778 |
| 121 | 11.60 | 0.1078 | 0.2970 | 0.6069 | 0.0024 | 0.532 |
| 122 | 11.71 | 0.0693 | 0.1911 | 0.3907 | 0.0014 | 0.827 |
| 123 | 12.00 | 0.0856 | 0.2456 | 0.5086 | 0.0000 | 0.648 |
| 124 | 12.10 | 0.0969 | 0.2814 | 0.5781 | 0.0000 | 0.566 |
| 125 | 12.22 | 0.1490 | 0.4396 | 0.9045 | 0.0025 | 0.360 |
| 126 | 12.42 | 0.1384 | 0.3792 | 0.7760 | 0.0039 | 0.415 |
| 127 | 12.47 | 0.1266 | 0.3620 | 0.7456 | 0.0027 | 0.436 |
| 128 | 12.56 | 0.1357 | 0.3888 | 0.8061 | 0.0032 | 0.406 |
| 129 | 13.05 | 0.1190 | 0.3261 | 0.6622 | 0.0220 | 0.457 |
| 130 | 13.11 | 0.1190 | 0.3399 | 0.6982 | 0.0092 | 0.456 |
| 131 | 13.58 | 0.1611 | 0.4666 | 0.9622 | 0.0000 | 0.341 |
| 132 | 14.08 | 0.2123 | 0.6176 | 1.2598 | 0.0043 | 0.256 |
| 133 | 14.86 | 0.1676 | 0.4160 | 0.8237 | 0.0597 | 0.335 |
| 134 | 14.98 | 0.1861 | 0.4672 | 0.9259 | 0.0000 | 0.341 |
| 135 | 15.81 | 0.1513 | 0.3993 | 0.8037 | 0.0161 | 0.383 |
| 136 | 15.95 | 0.1595 | 0.4134 | 0.8289 | 0.0131 | 0.373 |
| 137 | 16.01 | 0.1380 | 0.3687 | 0.7460 | 0.0083 | 0.422 |
| 138 | 16.27 | 0.1451 | 0.3746 | 0.7549 | 0.0029 | 0.422 |
| 139 | 16.45 | 0.1667 | 0.4273 | 0.8554 | 0.0104 | 0.364 |
| 140 | 16.46 | 0.1198 | 0.3281 | 0.6663 | 0.0167 | 0.462 |
| 141 | 16.59 | 0.1214 | 0.2803 | 0.5518 | 0.0154 | 0.538 |
| 142 | 16.74 | 0.1297 | 0.3033 | 0.6014 | 0.0159 | 0.499 |
| 143 | 16.81 | 0.1381 | 0.3335 | 0.6644 | 0.0007 | 0.476 |
| 144 | 16.87 | 0.1450 | 0.3497 | 0.6948 | 0.0115 | 0.441 |
| 145 | 16.97 | 0.1654 | 0.4232 | 0.8504 | 0.0066 | 0.370 |
| 146 | 17.00 | 0.1121 | 0.2802 | 0.5635 | 0.0063 | 0.556 |
| 147 | 17.12 | 0.1288 | 0.3061 | 0.6065 | 0.0034 | 0.514 |
| 148 | 17.34 | 0.1366 | 0.3247 | 0.6430 | 0.0113 | 0.474 |
| 149 | 18.12 | 0.1781 | 0.3965 | 0.7830 | 0.0000 | 0.401 |
| 150 | 18.43 | 0.1915 | 0.4360 | 0.8625 | 0.0091 | 0.358 |
| 151 | 18.45 | 0.2287 | 0.4779 | 0.9235 | 0.0250 | 0.317 |
| 152 | 18.60 | 0.1837 | 0.3995 | 0.7759 | 0.0036 | 0.395 |
| 153 | 18.82 | 0.1784 | 0.3814 | 0.7414 | 0.0165 | 0.400 |
| 154 | 18.82 | 0.1907 | 0.4587 | 0.9355 | 0.0191 | 0.333 |
| 155 | 18.92 | 0.1855 | 0.4458 | 0.8951 | 0.0131 | 0.347 |
| 156 | 19.13 | 0.1585 | 0.3537 | 0.7030 | 0.0059 | 0.443 |
| 157 | 19.21 | 0.2256 | 0.4909 | 0.9571 | 0.0049 | 0.321 |
| 158 | 19.40 | 0.1639 | 0.3442 | 0.6600 | 0.0234 | 0.433 |
| 159 | 19.60 | 0.1860 | 0.4308 | 0.8639 | 0.0169 | 0.356 |
| 160 | 19.67 | 0.1682 | 0.3976 | 0.8031 | 0.0030 | 0.397 |
| 161 | 19.90 | 0.2126 | 0.4739 | 0.9445 | 0.0296 | 0.316 |
| 162 | 19.98 | 0.2297 | 0.4353 | 0.8158 | 0.0135 | 0.355 |
| 163 | 20.00 | 0.1869 | 0.3887 | 0.7537 | 0.0443 | 0.368 |
| 164 | 22.20 | 0.2795 | 0.5520 | 1.0347 | 0.0011 | 0.288 |
| 165 | 22.35 | 0.3162 | 0.6003 | 1.1195 | 0.0013 | 0.265 |
| 166 | 23.02 | 0.2323 | 0.4580 | 0.8657 | 0.0000 | 0.347 |
| 167 | 23.21 | 0.2975 | 0.5584 | 1.0384 | 0.0122 | 0.279 |
| 168 | 23.45 | 0.2291 | 0.4609 | 0.8703 | 0.0055 | 0.341 |
| 169 | 24.67 | 0.2216 | 0.3905 | 0.7059 | 0.0182 | 0.389 |
| 170 | 24.81 | 0.2518 | 0.4130 | 0.7331 | 0.0146 | 0.372 |
| 171 | 24.85 | 0.2541 | 0.4219 | 0.7503 | 0.0163 | 0.363 |
| 172 | 26.03 | 0.6218 | 0.9383 | 1.6139 | 0.0065 | 0.168 |
| 173 | 26.38 | 0.6808 | 1.0265 | 1.7590 | 0.0078 | 0.154 |
| 174 | 26.39 | 0.6223 | 0.9464 | 1.6278 | 0.0054 | 0.167 |
| 175 | 26.98 | 0.2736 | 0.4218 | 0.7258 | 0.0145 | 0.365 |
| 176 | 27.01 | 0.2503 | 0.3868 | 0.6661 | 0.0191 | 0.392 |
| 177 | 27.16 | 0.2605 | 0.3950 | 0.6759 | 0.0143 | 0.389 |
| 178 | 28.07 | 0.2949 | 0.4299 | 0.7244 | 0.0045 | 0.366 |
| 179 | 28.44 | 0.2246 | 0.3546 | 0.6113 | 0.0000 | 0.449 |
| 180 | 28.45 | 0.2310 | 0.3608 | 0.6201 | 0.0000 | 0.441 |

Over the whole mesh at 300 K, with the branches numbered by frequency and the means weighted by heat capacity:

| Branch | Mean THz | Heat capacity (kJ/(m³ K)) | Mean speed (km/s) | Mean width (THz) | Particle conductivity (mW/(m K)) |
| --- | --- | --- | --- | --- | --- |
| 1 | 0.82 | 14.4 | 1.576 | 0.0145 | 234.3 |
| 2 | 0.96 | 14.4 | 1.451 | 0.0170 | 250.6 |
| 3 | 1.18 | 14.4 | 0.798 | 0.0263 | 34.2 |
| 4 | 1.28 | 14.7 | 0.782 | 0.0301 | 49.2 |
| 5 | 1.35 | 14.6 | 0.913 | 0.0273 | 55.0 |
| 6 | 1.46 | 14.6 | 0.640 | 0.0242 | 18.1 |
| 7 | 1.54 | 14.6 | 0.621 | 0.0260 | 21.2 |
| 8 | 1.64 | 14.6 | 0.439 | 0.0281 | 7.0 |
| 9 | 1.75 | 14.6 | 0.596 | 0.0300 | 23.4 |
| 10 | 1.83 | 14.6 | 0.469 | 0.0315 | 6.3 |
| 11 | 1.90 | 14.6 | 0.414 | 0.0301 | 5.7 |
| 12 | 1.96 | 14.6 | 0.341 | 0.0286 | 5.1 |
| 13 | 2.02 | 14.6 | 0.393 | 0.0333 | 4.8 |
| 14 | 2.08 | 14.6 | 0.444 | 0.0308 | 7.4 |
| 15 | 2.15 | 14.6 | 0.403 | 0.0389 | 4.3 |
| 16 | 2.22 | 14.6 | 0.327 | 0.0429 | 3.0 |
| 17 | 2.27 | 14.5 | 0.316 | 0.0445 | 2.8 |
| 18 | 2.33 | 14.5 | 0.249 | 0.0398 | 2.1 |
| 19 | 2.36 | 14.5 | 0.205 | 0.0429 | 1.1 |
| 20 | 2.41 | 14.5 | 0.276 | 0.0456 | 1.9 |
| 21 | 2.46 | 14.5 | 0.375 | 0.0459 | 3.3 |
| 22 | 2.52 | 14.5 | 0.383 | 0.0515 | 2.8 |
| 23 | 2.58 | 14.5 | 0.334 | 0.0476 | 2.3 |
| 24 | 2.63 | 14.5 | 0.322 | 0.0490 | 2.2 |
| 25 | 2.68 | 14.5 | 0.380 | 0.0510 | 3.0 |
| 26 | 2.75 | 14.5 | 0.367 | 0.0535 | 2.5 |
| 27 | 2.81 | 14.5 | 0.412 | 0.0522 | 3.1 |
| 28 | 2.87 | 14.5 | 0.350 | 0.0542 | 2.2 |
| 29 | 2.92 | 14.4 | 0.387 | 0.0585 | 2.7 |
| 30 | 2.98 | 14.4 | 0.375 | 0.0612 | 2.4 |
| 31 | 3.03 | 14.4 | 0.319 | 0.0616 | 1.7 |
| 32 | 3.08 | 14.4 | 0.321 | 0.0678 | 1.6 |
| 33 | 3.13 | 14.4 | 0.339 | 0.0639 | 1.7 |
| 34 | 3.18 | 14.4 | 0.414 | 0.0670 | 2.7 |
| 35 | 3.24 | 14.4 | 0.409 | 0.0695 | 2.5 |
| 36 | 3.30 | 14.4 | 0.460 | 0.0709 | 3.2 |
| 37 | 3.37 | 14.4 | 0.440 | 0.0714 | 2.5 |
| 38 | 3.44 | 14.3 | 0.420 | 0.0736 | 2.3 |
| 39 | 3.49 | 14.3 | 0.339 | 0.0748 | 1.5 |
| 40 | 3.56 | 14.3 | 0.341 | 0.0828 | 1.3 |
| 41 | 3.60 | 14.3 | 0.354 | 0.0833 | 1.4 |
| 42 | 3.66 | 14.3 | 0.356 | 0.0823 | 1.5 |
| 43 | 3.73 | 14.3 | 0.357 | 0.1027 | 1.4 |
| 44 | 3.79 | 14.3 | 0.391 | 0.1013 | 1.6 |
| 45 | 3.86 | 14.2 | 0.446 | 0.0997 | 2.1 |
| 46 | 3.93 | 14.2 | 0.409 | 0.1019 | 1.7 |
| 47 | 4.01 | 14.2 | 0.487 | 0.1031 | 2.3 |
| 48 | 4.10 | 14.2 | 0.478 | 0.1056 | 2.2 |
| 49 | 4.19 | 14.2 | 0.485 | 0.1019 | 2.6 |
| 50 | 4.27 | 14.1 | 0.469 | 0.1134 | 2.2 |
| 51 | 4.34 | 14.1 | 0.554 | 0.1173 | 2.9 |
| 52 | 4.45 | 14.1 | 0.395 | 0.1198 | 1.3 |
| 53 | 4.55 | 14.1 | 0.445 | 0.1239 | 1.5 |
| 54 | 4.64 | 14.0 | 0.432 | 0.1346 | 1.4 |
| 55 | 4.74 | 14.0 | 0.565 | 0.1364 | 2.2 |
| 56 | 4.81 | 14.0 | 0.528 | 0.1431 | 1.9 |
| 57 | 4.88 | 14.0 | 0.427 | 0.1529 | 1.1 |
| 58 | 4.96 | 14.0 | 0.372 | 0.1472 | 1.0 |
| 59 | 5.03 | 13.9 | 0.611 | 0.1544 | 2.3 |
| 60 | 5.12 | 13.9 | 0.529 | 0.1611 | 1.6 |
| 61 | 5.21 | 13.9 | 0.479 | 0.1541 | 1.4 |
| 62 | 5.31 | 13.9 | 0.470 | 0.1484 | 1.5 |
| 63 | 5.37 | 13.8 | 0.442 | 0.1509 | 1.3 |
| 64 | 5.44 | 13.8 | 0.367 | 0.1530 | 0.9 |
| 65 | 5.50 | 13.8 | 0.418 | 0.1458 | 1.1 |
| 66 | 5.58 | 13.8 | 0.455 | 0.1550 | 1.3 |
| 67 | 5.65 | 13.7 | 0.375 | 0.1490 | 0.8 |
| 68 | 5.73 | 13.7 | 0.425 | 0.1543 | 1.1 |
| 69 | 5.81 | 13.7 | 0.396 | 0.1567 | 1.0 |
| 70 | 5.91 | 13.7 | 0.377 | 0.1613 | 0.8 |
| 71 | 5.98 | 13.6 | 0.388 | 0.1662 | 1.0 |
| 72 | 6.09 | 13.6 | 0.380 | 0.1595 | 0.9 |
| 73 | 6.19 | 13.6 | 0.431 | 0.1642 | 1.0 |
| 74 | 6.28 | 13.5 | 0.419 | 0.1588 | 1.1 |
| 75 | 6.36 | 13.5 | 0.403 | 0.1777 | 0.9 |
| 76 | 6.43 | 13.5 | 0.593 | 0.1730 | 1.9 |
| 77 | 6.49 | 13.5 | 0.452 | 0.1646 | 1.3 |
| 78 | 6.57 | 13.4 | 0.443 | 0.1626 | 1.2 |
| 79 | 6.65 | 13.4 | 0.406 | 0.1628 | 1.1 |
| 80 | 6.72 | 13.4 | 0.519 | 0.1658 | 1.5 |
| 81 | 6.81 | 13.3 | 0.656 | 0.1746 | 2.2 |
| 82 | 6.91 | 13.3 | 0.427 | 0.1850 | 0.9 |
| 83 | 6.98 | 13.3 | 0.354 | 0.1951 | 0.7 |
| 84 | 7.08 | 13.2 | 0.572 | 0.2039 | 1.4 |
| 85 | 7.19 | 13.2 | 0.541 | 0.2010 | 1.5 |
| 86 | 7.26 | 13.2 | 0.369 | 0.1978 | 0.7 |
| 87 | 7.34 | 13.1 | 0.422 | 0.2039 | 0.8 |
| 88 | 7.41 | 13.1 | 0.491 | 0.2062 | 1.1 |
| 89 | 7.49 | 13.1 | 0.623 | 0.2021 | 1.8 |
| 90 | 7.59 | 13.0 | 0.698 | 0.2064 | 2.5 |
| 91 | 7.74 | 13.0 | 0.640 | 0.2011 | 1.7 |
| 92 | 7.83 | 12.9 | 0.500 | 0.2066 | 1.0 |
| 93 | 7.93 | 12.9 | 0.521 | 0.1963 | 1.2 |
| 94 | 8.00 | 12.9 | 0.546 | 0.2088 | 1.3 |
| 95 | 8.13 | 12.8 | 0.494 | 0.2006 | 1.1 |
| 96 | 8.28 | 12.7 | 0.461 | 0.2044 | 1.0 |
| 97 | 8.40 | 12.7 | 0.602 | 0.2141 | 1.4 |
| 98 | 8.55 | 12.6 | 0.369 | 0.2092 | 0.6 |
| 99 | 8.63 | 12.6 | 0.371 | 0.2144 | 0.6 |
| 100 | 8.72 | 12.5 | 0.309 | 0.2078 | 0.5 |
| 101 | 8.81 | 12.5 | 0.373 | 0.2100 | 0.5 |
| 102 | 8.89 | 12.5 | 0.398 | 0.2199 | 0.6 |
| 103 | 8.99 | 12.4 | 0.352 | 0.2257 | 0.5 |
| 104 | 9.06 | 12.4 | 0.380 | 0.2173 | 0.6 |
| 105 | 9.14 | 12.3 | 0.423 | 0.2220 | 0.7 |
| 106 | 9.21 | 12.3 | 0.410 | 0.2214 | 0.7 |
| 107 | 9.34 | 12.2 | 0.512 | 0.2318 | 1.1 |
| 108 | 9.45 | 12.2 | 0.400 | 0.2320 | 0.6 |
| 109 | 9.66 | 12.1 | 0.798 | 0.2460 | 2.5 |
| 110 | 9.80 | 12.0 | 0.640 | 0.2429 | 1.6 |
| 111 | 9.97 | 11.9 | 0.588 | 0.2587 | 1.1 |
| 112 | 10.19 | 11.8 | 0.584 | 0.2759 | 1.1 |
| 113 | 10.42 | 11.7 | 0.489 | 0.3220 | 0.6 |
| 114 | 10.57 | 11.7 | 0.616 | 0.2891 | 1.0 |
| 115 | 10.77 | 11.5 | 0.556 | 0.2896 | 0.9 |
| 116 | 11.00 | 11.4 | 0.616 | 0.2607 | 1.1 |
| 117 | 11.16 | 11.3 | 0.435 | 0.2330 | 0.6 |
| 118 | 11.27 | 11.3 | 0.499 | 0.2459 | 0.8 |
| 119 | 11.39 | 11.2 | 0.614 | 0.2510 | 1.1 |
| 120 | 11.51 | 11.2 | 0.354 | 0.2205 | 0.5 |
| 121 | 11.62 | 11.1 | 0.408 | 0.2257 | 0.6 |
| 122 | 11.78 | 11.0 | 0.516 | 0.2441 | 0.9 |
| 123 | 11.91 | 11.0 | 0.303 | 0.2301 | 0.3 |
| 124 | 12.18 | 10.8 | 0.336 | 0.3372 | 0.3 |
| 125 | 12.30 | 10.8 | 0.260 | 0.3898 | 0.1 |
| 126 | 12.38 | 10.7 | 0.326 | 0.3857 | 0.2 |
| 127 | 12.53 | 10.6 | 0.503 | 0.3580 | 0.6 |
| 128 | 12.78 | 10.5 | 0.530 | 0.4103 | 0.5 |
| 129 | 13.03 | 10.4 | 0.198 | 0.3666 | 0.1 |
| 130 | 13.19 | 10.3 | 0.436 | 0.3659 | 0.4 |
| 131 | 13.72 | 10.0 | 0.513 | 0.5181 | 0.3 |
| 132 | 14.01 | 9.8 | 0.455 | 0.5557 | 0.3 |
| 133 | 14.88 | 9.4 | 0.182 | 0.4315 | 0.1 |
| 134 | 15.06 | 9.3 | 0.296 | 0.4400 | 0.1 |
| 135 | 15.81 | 8.9 | 0.171 | 0.3957 | 0.0 |
| 136 | 15.94 | 8.8 | 0.235 | 0.4325 | 0.1 |
| 137 | 16.01 | 8.7 | 0.243 | 0.4221 | 0.1 |
| 138 | 16.21 | 8.6 | 0.406 | 0.3635 | 0.3 |
| 139 | 16.46 | 8.5 | 0.443 | 0.3823 | 0.4 |
| 140 | 16.57 | 8.4 | 0.387 | 0.3695 | 0.3 |
| 141 | 16.67 | 8.4 | 0.339 | 0.3259 | 0.3 |
| 142 | 16.74 | 8.4 | 0.234 | 0.3322 | 0.1 |
| 143 | 16.88 | 8.3 | 0.256 | 0.3445 | 0.1 |
| 144 | 16.97 | 8.2 | 0.233 | 0.3425 | 0.1 |
| 145 | 17.07 | 8.2 | 0.393 | 0.3554 | 0.3 |
| 146 | 17.23 | 8.1 | 0.483 | 0.3493 | 0.4 |
| 147 | 17.34 | 8.0 | 0.319 | 0.3437 | 0.2 |
| 148 | 17.61 | 7.9 | 1.310 | 0.3738 | 2.8 |
| 149 | 18.33 | 7.5 | 0.604 | 0.4219 | 0.6 |
| 150 | 18.45 | 7.5 | 0.195 | 0.4780 | 0.0 |
| 151 | 18.55 | 7.4 | 0.398 | 0.4711 | 0.2 |
| 152 | 18.67 | 7.3 | 0.476 | 0.4748 | 0.2 |
| 153 | 18.83 | 7.3 | 0.313 | 0.4415 | 0.1 |
| 154 | 18.90 | 7.2 | 0.245 | 0.4221 | 0.1 |
| 155 | 19.02 | 7.2 | 0.468 | 0.4215 | 0.3 |
| 156 | 19.18 | 7.1 | 0.436 | 0.4264 | 0.3 |
| 157 | 19.35 | 7.0 | 0.353 | 0.4239 | 0.2 |
| 158 | 19.48 | 6.9 | 0.457 | 0.4018 | 0.3 |
| 159 | 19.62 | 6.9 | 0.227 | 0.4488 | 0.1 |
| 160 | 19.80 | 6.8 | 0.512 | 0.4597 | 0.3 |
| 161 | 19.91 | 6.7 | 0.227 | 0.4854 | 0.1 |
| 162 | 20.00 | 6.7 | 0.186 | 0.4668 | 0.0 |
| 163 | 20.91 | 6.2 | 3.705 | 0.4791 | 16.0 |
| 164 | 21.91 | 5.8 | 2.816 | 0.5454 | 5.4 |
| 165 | 22.59 | 5.5 | 1.870 | 0.5450 | 2.5 |
| 166 | 23.21 | 5.2 | 0.831 | 0.4952 | 0.7 |
| 167 | 23.47 | 5.1 | 1.385 | 0.4654 | 1.7 |
| 168 | 24.20 | 4.8 | 1.831 | 0.3835 | 3.8 |
| 169 | 24.75 | 4.6 | 0.593 | 0.3760 | 0.3 |
| 170 | 24.90 | 4.5 | 1.109 | 0.3973 | 1.5 |
| 171 | 25.23 | 4.4 | 1.606 | 0.4452 | 1.8 |
| 172 | 25.99 | 4.1 | 1.588 | 0.9720 | 0.7 |
| 173 | 26.45 | 3.9 | 1.391 | 0.8502 | 0.7 |
| 174 | 26.68 | 3.9 | 1.164 | 0.6334 | 0.6 |
| 175 | 27.00 | 3.7 | 0.730 | 0.4350 | 0.4 |
| 176 | 27.15 | 3.7 | 0.563 | 0.4177 | 0.2 |
| 177 | 27.34 | 3.6 | 0.836 | 0.4099 | 0.5 |
| 178 | 28.00 | 3.4 | 0.417 | 0.4506 | 0.1 |
| 179 | 28.34 | 3.3 | 0.505 | 0.4087 | 0.1 |
| 180 | 28.58 | 3.2 | 0.698 | 0.3688 | 0.3 |

The heat capacity comes to 2.07 MJ/(m³ K), and the last column to 0.936 W/(m K). The mean mode moves at 0.49 km/s and has a width of 0.19 THz, against a mean spacing between branches of 28.77/180 = 0.16 THz. Weighted by the particle conductivity, the median speed is 1.94 km/s, the median lifetime 11 ps and the median mean free path 26 nm.

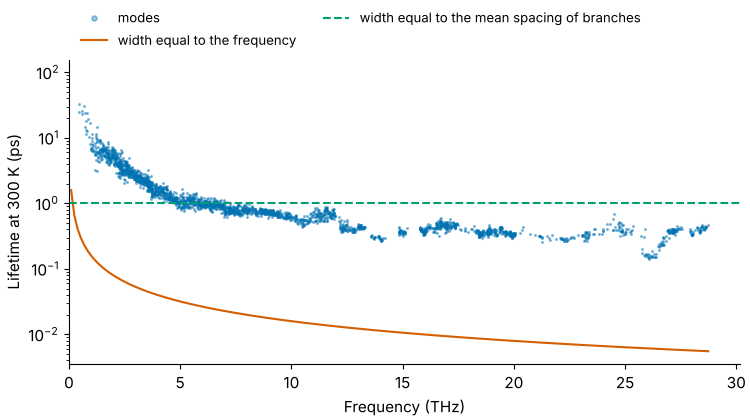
The lifetimes at 300 K of 2,500 modes of S25, picked at random from the mesh's distinct wave vectors. Modes below the dashed line overlap their neighbours, as do some above it where branches crowd. Below the solid line a mode would hardly oscillate, and none of those drawn lies there.

#### The conductivity

Conductivities are in W/(m K). x, y and z are the Cartesian axes in which the conventional cell's unit vectors are a = (1.000, 0.000, 0.000), b = (−0.465, 0.885, 0.000), c = (−0.021, −0.206, 0.978).

| T (K) | xx | yy | zz | yz | xz | xy | Mean as particles | Mean between branches | Mean in total | Width ÷ frequency, capped at 100%, mean by heat capacity |
| --- | --- | --- | --- | --- | --- | --- | --- | --- | --- | --- |
| 50 | 8.695 | 6.900 | 9.125 | 0.258 | −1.436 | 1.110 | 8.188 | 0.052 | 8.240 | 0.2% |
| 100 | 3.440 | 2.752 | 3.527 | 0.117 | −0.540 | 0.427 | 3.062 | 0.178 | 3.239 | 0.7% |
| 150 | 2.319 | 1.863 | 2.363 | 0.109 | −0.344 | 0.283 | 1.900 | 0.281 | 2.182 | 1.1% |
| 200 | 1.869 | 1.512 | 1.892 | 0.101 | −0.261 | 0.227 | 1.397 | 0.360 | 1.758 | 1.5% |
| 300 | 1.495 | 1.231 | 1.495 | 0.088 | −0.189 | 0.184 | 0.936 | 0.471 | 1.407 | 2.4% |
| 400 | 1.333 | 1.113 | 1.317 | 0.078 | −0.157 | 0.167 | 0.713 | 0.541 | 1.254 | 3.2% |
| 500 | 1.240 | 1.045 | 1.213 | 0.070 | −0.138 | 0.157 | 0.577 | 0.589 | 1.166 | 4.0% |
| 600 | 1.180 | 1.000 | 1.143 | 0.064 | −0.125 | 0.150 | 0.485 | 0.623 | 1.108 | 4.8% |
| 750 | 1.122 | 0.956 | 1.072 | 0.057 | −0.112 | 0.143 | 0.391 | 0.659 | 1.050 | 6.0% |
| 900 | 1.084 | 0.928 | 1.026 | 0.051 | −0.104 | 0.138 | 0.328 | 0.685 | 1.012 | 7.2% |

At 300 K the principal values are 1.07, 1.46 and 1.70, and the terms between branches give 33% of the mean. From 300 to 600 K the mean goes as T to the power −0.35, where particles with a classical heat capacity would give −1. The value at 50 K hangs on few modes, and is the least sure.

With the heat capacity C, the mean conductivity gives the diffusivity κ/C, which sets how fast a change of temperature spreads, and the effusivity √(κC), which sets how much heat a surface takes up.

| T (K) | κ (W/(m K)) | C (MJ/(m³ K)) | Diffusivity (mm²/s) | Effusivity (W √s/(m² K)) |
| --- | --- | --- | --- | --- |
| 100 | 3.24 | 1.07 | 3.02 | 1860 |
| 300 | 1.41 | 2.07 | 0.679 | 1710 |
| 600 | 1.11 | 2.45 | 0.451 | 1650 |

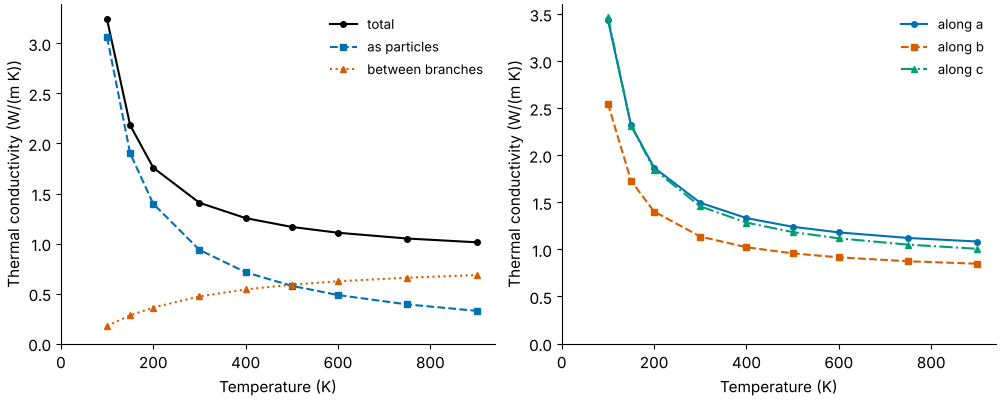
The lattice's thermal conductivity of S25, from the first run (on a mesh, with Lorentzian lines), as the mean over directions with its two parts (left), and in total along the conventional cell's axes (right).

#### Which phonons carry it

| Frequency (THz) | Particle conductivity at 300 K (mW/(m K)) |
| --- | --- |
| 0.00 to 1.44 | 631.9 |
| 1.44 to 2.87 | 125.8 |
| 2.87 to 4.31 | 46.0 |
| 4.31 to 5.75 | 26.2 |
| 5.75 to 7.19 | 20.0 |
| 7.19 to 8.62 | 17.3 |
| 8.62 to 10.06 | 10.9 |
| 10.06 to 11.50 | 7.6 |
| 11.50 to 12.94 | 3.6 |
| 12.94 to 14.37 | 1.1 |
| 14.37 to 15.81 | 0.2 |
| 15.81 to 17.25 | 2.2 |
| 17.25 to 18.69 | 4.2 |
| 18.69 to 20.12 | 1.9 |
| 20.12 to 21.56 | 16.8 |
| 21.56 to 23.00 | 7.0 |
| 23.00 to 24.44 | 5.6 |
| 24.44 to 25.87 | 4.3 |
| 25.87 to 27.31 | 2.7 |
| 27.31 to 28.75 | 0.8 |

| Mean free path up to (nm) | Share of the particle conductivity |
| --- | --- |
| 0.24 | 0.7% |
| 0.48 | 3.8% |
| 0.96 | 11.5% |
| 1.9 | 19.8% |
| 3.9 | 26.6% |
| 7.7 | 33.7% |
| 15 | 40.9% |
| 31 | 54.6% |
| 62 | 92.1% |

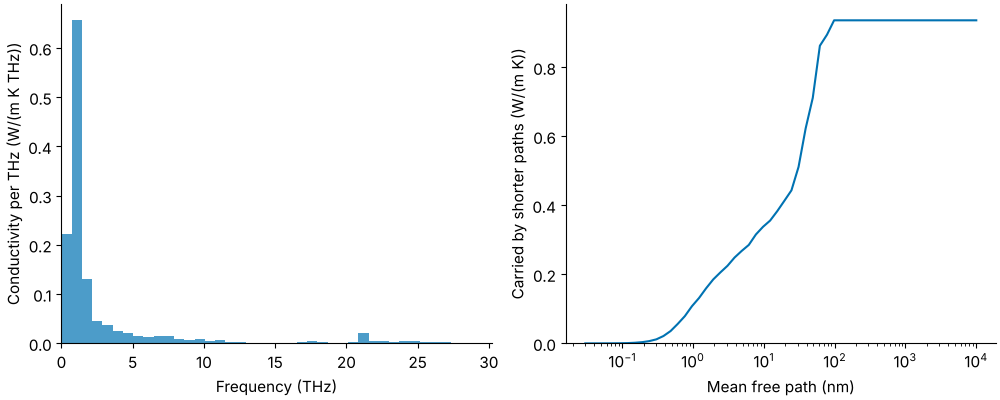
Which phonons of S25 carry the particle part of the conductivity at 300 K, by frequency (left) and accumulated over mean free path (right). Half of it comes from under 1.1 THz, and half from paths shorter than 26 nm.

Walls a distance L apart add a rate of about v/L to each mode. This is the mean conductivity with them, taking the terms between branches as unchanged, beside that of an isotopically pure crystal.

| T (K) | Large crystal | L = 10 nm | L = 30 nm | L = 100 nm | L = 1,000 nm | No isotopes |
| --- | --- | --- | --- | --- | --- | --- |
| 100 | 3.24 | 0.773 | 1.20 | 1.85 | 2.93 | 3.25 |
| 300 | 1.41 | 0.877 | 1.05 | 1.23 | 1.38 | 1.41 |
| 600 | 1.11 | 0.903 | 0.988 | 1.06 | 1.10 | 1.11 |

#### Convergence

At 300 K, as means over directions in W/(m K):

| Run | Wave vectors | Range of the constants (Å) | As particles | Between branches | Total |
| --- | --- | --- | --- | --- | --- |
| Main | 48 | 5.73 | 0.936 | 0.471 | 1.407 |
| Coarser mesh | 27 | 5.73 | 0.810 | 0.456 | 1.266 |
| Coarser mesh and shorter range | 27 | 4.70 | 0.786 | 0.459 | 1.245 |

The runs' differences give an error bar on the mean at 300 K. Where the finer mesh gives more, what a mesh misses is taken to go as its spacing.

| Source | Arithmetic | Change (W/(m K)) |
| --- | --- | --- |
| Mesh, carried on to an endless one | (1.407 − 1.266)/(∛(48/27) − 1) | 0.667 |
| Range of the constants | 1.245 − 1.266 | −0.021 |

The root of the sum of their squares is 0.667 W/(m K).

A finite mesh misses the longest sound waves, and relaxation times treat collisions that keep the crystal momentum as if they resisted the flow. Both tend to make the value too low, and leaving out four-phonon scattering and defects makes it too high.

### The polymorph's values

At 300 K the mean is 1.4 ± 0.7 W/(m K). That bar is the mean's alone, and covers the mesh and the range of the third-order constants, but those constants weren't tested against DFT for S25. It doesn't cover the harmonic supercell's size, four-phonon scattering, the shift of frequencies with temperature or defects, which may matter more.

At 300 K S25 conducts 1.50, 1.14 and 1.46 W/(m K) along its conventional axes a, b and c. Half of its particle part comes from mean free paths under 26 nm, and grains of 30 nm would bring the mean down to 1.05 W/(m K).

In S25 a coarser mesh changes the value at 300 K by −10%, so it isn't converged to better than that. For Rb in S25 41% of the rms force isn't harmonic at 600 K, so that element's motion is rough from there. No separate long-range electric term is added to the phonons, so the splitting of longitudinal from transverse optical modes is missing at Γ and rough near it. The values are for a perfect crystal, and assume that the phase survives at each temperature.

The mesh misses the longest sound waves, which its part of the bar doesn't cover. In other structures that left the conductivity too low as a rule, most of all when cold.



## Powder patterns and thermal motion of polymorph S25

DFT here is VASP in r²SCAN+rVV10.

The phonons here are calculated in the learned interatomic potential that was used for the structure search.

A powder pattern is how a laboratory would recognise the phase. The lines' places follow from the cell by Bragg's law, λ = 2d sin θ, and their strengths from the structure factor F = Σ f·exp(−2π² g·U·g)·exp(2πi g·r), summed over the atoms. Here g is the reciprocal vector of length 1/d, r an atom's place, U its tensor of mean square displacements, and f its scattering strength. For X-rays f starts at the atomic number and falls with sin θ/λ, and for neutrons it's a fixed length, which doesn't grow with the atomic number. Both come from standard tables for neutral, natural atoms. The wavelength is set to λ = 1.5406 Å (copper Kα₁) throughout.

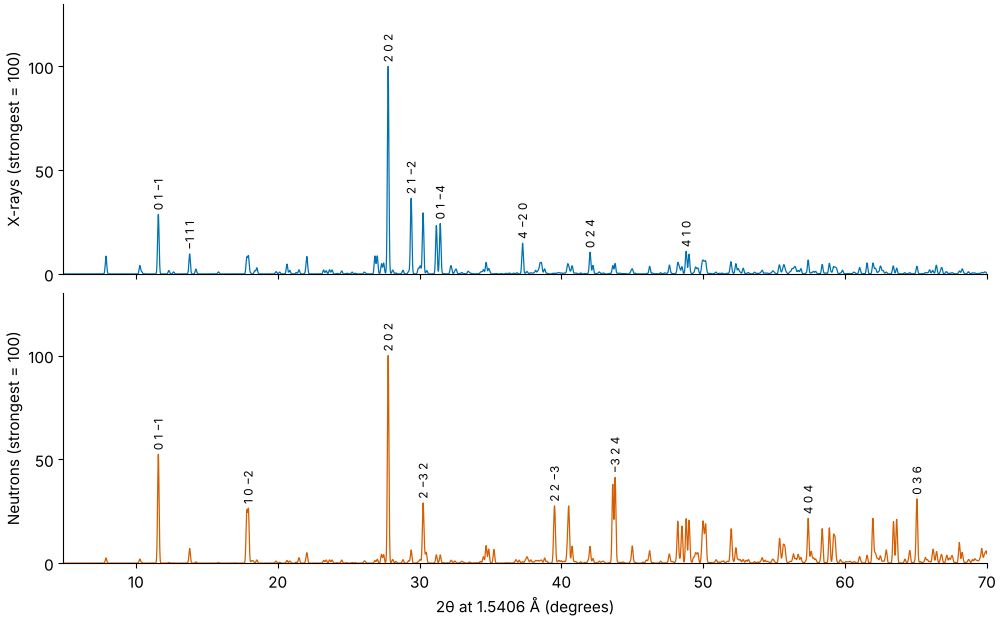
The calculated powder pattern of S25, for X-rays (top) and neutrons (bottom). Lines are given a full width of 0.12°, and some strong peaks are labelled, in the conventional cell of S25, by the reflection that adds the most at their top.

### Polymorph S25

DFT's static cell, in P-1, has a = 9.631, b = 9.867 and c = 11.412 Å, with α = 99.9°, β = 91.3° and γ = 117.5°. The thermal strain comes from the learned potential's phonons in twelve strained cells. To first order it is the elastic compliance times Σ E·γ/V, where E is a mode's energy with its zero-point part, γ its Grüneisen tensor and V the volume. At 300 K that gives 0.16%, 0.58% and 0.31% along a, b and c. The cell then has a = 9.647, b = 9.924 and c = 11.447 Å, with α = 100.2°, β = 91.1° and γ = 117.6°, which is 0.8% larger in volume. The fractional coordinates are left as DFT's.

#### Thermal motion

An atom of mass m has U = Σ E·e·e*/(m·ω²), averaged over the mesh's wave vectors and summed over the branches, where E is a mode's energy with its zero-point part and e the atom's part of its eigenvector. These come from the learned potential's harmonic phonons, on a mesh of 8×8×6. A finite mesh misses a little of the longest waves' motion. At 300 K the distinct sites have the following, in Å², with B = 8π²U for the mean.

| Element and Wyckoff letter | x | y | z | Least U | Middle | Greatest | Mean U | B |
| --- | --- | --- | --- | --- | --- | --- | --- | --- |
| O i | 0.1570 | 0.4553 | 0.0286 | 0.0063 | 0.0168 | 0.0219 | 0.0150 | 1.19 |
| O i | 0.5318 | 0.8062 | 0.8488 | 0.0056 | 0.0065 | 0.0077 | 0.0066 | 0.52 |
| O i | 0.1050 | 0.4833 | 0.6876 | 0.0057 | 0.0071 | 0.0131 | 0.0086 | 0.68 |
| O i | 0.6894 | 0.1023 | 0.8783 | 0.0058 | 0.0078 | 0.0129 | 0.0089 | 0.70 |
| O i | 0.0700 | 0.8654 | 0.9752 | 0.0052 | 0.0135 | 0.0213 | 0.0133 | 1.05 |
| O i | 0.0311 | 0.3351 | 0.2394 | 0.0051 | 0.0132 | 0.0203 | 0.0129 | 1.01 |
| O i | 0.5317 | 0.1406 | 0.6893 | 0.0051 | 0.0126 | 0.0153 | 0.0110 | 0.87 |
| O i | 0.1553 | 0.2229 | 0.6609 | 0.0053 | 0.0119 | 0.0150 | 0.0107 | 0.85 |
| O i | 0.8488 | 0.4582 | 0.5215 | 0.0051 | 0.0069 | 0.0076 | 0.0066 | 0.52 |
| O i | 0.8246 | 0.8881 | 0.8073 | 0.0051 | 0.0069 | 0.0088 | 0.0069 | 0.55 |
| O i | 0.4205 | 0.1219 | 0.3527 | 0.0059 | 0.0076 | 0.0162 | 0.0099 | 0.78 |
| O i | 0.0164 | 0.7477 | 0.5246 | 0.0057 | 0.0070 | 0.0161 | 0.0096 | 0.76 |
| O i | 0.2376 | 0.2031 | 0.9895 | 0.0058 | 0.0074 | 0.0173 | 0.0102 | 0.80 |
| O i | 0.6614 | 0.5931 | 0.7925 | 0.0059 | 0.0075 | 0.0164 | 0.0099 | 0.78 |
| O i | 0.4025 | 0.5401 | 0.6460 | 0.0048 | 0.0123 | 0.0168 | 0.0113 | 0.89 |
| O i | 0.3802 | 0.0178 | 0.9024 | 0.0048 | 0.0118 | 0.0155 | 0.0107 | 0.84 |
| O i | 0.2778 | 0.8156 | 0.6917 | 0.0051 | 0.0116 | 0.0139 | 0.0102 | 0.80 |
| O i | 0.2892 | 0.3132 | 0.4397 | 0.0051 | 0.0124 | 0.0146 | 0.0107 | 0.85 |
| K i | 0.9253 | 0.3422 | 0.8363 | 0.0088 | 0.0151 | 0.0264 | 0.0168 | 1.33 |
| K i | 0.2522 | 0.6842 | 0.9110 | 0.0088 | 0.0138 | 0.0186 | 0.0137 | 1.09 |
| Rb i | 0.2571 | 0.0257 | 0.5285 | 0.0081 | 0.0130 | 0.0154 | 0.0122 | 0.96 |
| Rb i | 0.4234 | 0.3316 | 0.8268 | 0.0091 | 0.0185 | 0.0218 | 0.0164 | 1.30 |
| Ta i | 0.0789 | 0.6478 | 0.6306 | 0.0042 | 0.0050 | 0.0067 | 0.0053 | 0.42 |
| Ta i | 0.2704 | 0.0392 | 0.0336 | 0.0042 | 0.0050 | 0.0072 | 0.0055 | 0.43 |
| Ta i | 0.8606 | 0.7007 | 0.8993 | 0.0051 | 0.0057 | 0.0061 | 0.0057 | 0.45 |
| Ta i | 0.3929 | 0.2912 | 0.3038 | 0.0044 | 0.0050 | 0.0071 | 0.0055 | 0.43 |
| Ta i | 0.1886 | 0.3750 | 0.5728 | 0.0047 | 0.0053 | 0.0062 | 0.0054 | 0.43 |
| Ta i | 0.5003 | 0.9787 | 0.7672 | 0.0044 | 0.0055 | 0.0066 | 0.0055 | 0.44 |
| Au i | 0.6860 | 0.2996 | 0.6044 | 0.0047 | 0.0093 | 0.0098 | 0.0080 | 0.63 |
| Au i | 0.9918 | 0.0526 | 0.7339 | 0.0049 | 0.0091 | 0.0097 | 0.0079 | 0.62 |

| T (K) | Mean U of O | Mean U of K | Mean U of Rb | Mean U of Ta | Mean U of Au |
| --- | --- | --- | --- | --- | --- |
| 0 | 0.0034 | 0.0035 | 0.0023 | 0.0008 | 0.0011 |
| 100 | 0.0048 | 0.0059 | 0.0052 | 0.0020 | 0.0028 |
| 200 | 0.0073 | 0.0105 | 0.0097 | 0.0037 | 0.0053 |
| 300 | 0.0102 | 0.0153 | 0.0143 | 0.0055 | 0.0079 |
| 400 | 0.0131 | 0.0202 | 0.0190 | 0.0073 | 0.0105 |
| 600 | 0.0192 | 0.0300 | 0.0284 | 0.0108 | 0.0158 |
| 900 | 0.0285 | 0.0449 | 0.0425 | 0.0162 | 0.0236 |

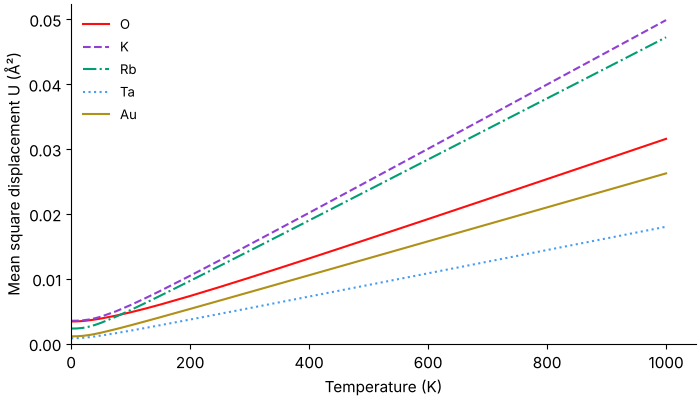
The harmonic mean square displacement along one direction in S25, averaged over directions and over each element's atoms. What remains at 0 K is zero-point motion.

#### The strongest X-ray line, worked through

For 2 0 2, d = 3.2081 Å, so 2θ = 27.79° and sin θ/λ = 0.1559 per Å. Each element's sum is over its atoms in the calculated cell of 60, and holds their phases and thermal factors.

| Element | f (electrons) | Sum, real part | Imaginary part |
| --- | --- | --- | --- |
| O | 6.37 | −5.783 | 0.000 |
| K | 15.07 | −2.802 | 0.000 |
| Rb | 31.40 | −3.681 | 0.000 |
| Ta | 64.78 | −10.679 | 0.000 |
| Au | 70.91 | −3.589 | 0.000 |

Adding f times each sum gives |F| = 1140.9 electrons. The line's strength is |F|² times the number of equivalent reflections, 2, times the Lorentz and polarisation factor (1 + cos²2θ)/(sin²θ·cos θ) = 31.9. Neutrons have the same form without the factor 1 + cos²2θ.

#### Lines

From 2θ = 3.1° to 70°, 285 distinct reflections reach 1% of the strongest for X-rays or for neutrons. These are the 150 strongest. Reflections that overlap are listed apart.

| h k l | d (Å) | 2θ (°) | Equivalents | X-ray F (electrons) | X-ray strength (strongest = 100) | Neutron F (fm) | Neutron strength (strongest = 100) |
| --- | --- | --- | --- | --- | --- | --- | --- |
| 0 0 1 | 11.1913 | 7.89 | 2 | 129.5 | 17.0 | 11.1 | 4.8 |
| 0 1 0 | 8.5965 | 10.28 | 2 | 116.0 | 8.0 | 12.8 | 3.8 |
| 0 1 −1 | 7.6327 | 11.58 | 2 | 348.7 | 56.7 | 74.4 | 100.0 |
| 1 0 −1 | 7.1730 | 12.33 | 2 | 89.2 | 3.3 | 6.5 | 0.7 |
| 1 0 1 | 6.4163 | 13.79 | 2 | 165.2 | 8.9 | 22.2 | 6.3 |
| −1 1 1 | 6.4146 | 13.79 | 2 | 176.2 | 10.2 | 23.7 | 7.2 |
| 0 1 1 | 6.2176 | 14.23 | 2 | 122.4 | 4.6 | 9.9 | 1.2 |
| 1 1 0 | 4.9736 | 17.82 | 2 | 278.5 | 15.1 | 76.5 | 45.3 |
| 1 0 −2 | 4.9410 | 17.94 | 2 | 292.1 | 16.3 | 78.3 | 46.8 |
| 2 −1 0 | 4.8215 | 18.39 | 2 | 127.9 | 3.0 | 5.2 | 0.2 |
| 1 −2 1 | 4.7845 | 18.53 | 2 | 180.2 | 5.8 | 20.4 | 3.0 |
| 0 1 2 | 4.2965 | 20.66 | 2 | 253.9 | 9.2 | 19.5 | 2.2 |
| 1 1 1 | 4.2567 | 20.85 | 2 | 154.8 | 3.4 | 18.0 | 1.8 |
| 2 0 −1 | 4.1294 | 21.50 | 2 | 169.4 | 3.8 | 30.7 | 5.0 |
| 1 −2 2 | 4.0369 | 22.00 | 2 | 171.0 | 3.7 | 22.0 | 2.5 |
| 2 −2 1 | 4.0253 | 22.07 | 2 | 344.9 | 14.8 | 40.4 | 8.3 |
| 2 0 1 | 3.8249 | 23.24 | 2 | 182.7 | 3.7 | 22.3 | 2.3 |
| −2 2 1 | 3.7956 | 23.42 | 2 | 167.5 | 3.1 | 25.3 | 2.9 |
| 0 2 1 | 3.7579 | 23.66 | 2 | 191.9 | 4.0 | 25.9 | 3.0 |
| 0 0 3 | 3.7304 | 23.83 | 2 | 189.0 | 3.8 | 25.7 | 2.9 |
| 2 −1 2 | 3.6283 | 24.51 | 2 | 170.3 | 2.9 | 26.3 | 2.9 |
| 1 2 −1 | 3.3170 | 26.86 | 2 | 453.7 | 17.0 | 26.0 | 2.4 |
| 1 1 −3 | 3.2978 | 27.02 | 2 | 427.2 | 14.9 | 21.5 | 1.6 |
| 1 −3 1 | 3.2620 | 27.32 | 2 | 347.6 | 9.6 | 48.6 | 8.0 |
| 1 −2 3 | 3.2442 | 27.47 | 2 | 342.4 | 9.2 | 47.0 | 7.4 |
| 2 0 2 | 3.2081 | 27.79 | 2 | 1140.9 | 100.0 | 171.1 | 95.9 |
| −2 2 2 | 3.2073 | 27.79 | 2 | 1128.9 | 97.8 | 170.5 | 95.2 |
| 3 −1 0 | 3.1719 | 28.11 | 2 | 205.5 | 3.2 | 29.4 | 2.8 |
| −3 1 1 | 3.0942 | 28.83 | 2 | 223.7 | 3.6 | 32.6 | 3.2 |
| 2 1 −2 | 3.0345 | 29.41 | 2 | 1028.9 | 72.1 | 64.2 | 12.1 |
| 2 1 1 | 2.9845 | 29.91 | 2 | 274.5 | 4.9 | 21.2 | 1.3 |
| −2 1 3 | 2.9700 | 30.06 | 2 | 290.0 | 5.5 | 22.3 | 1.4 |
| 2 −3 2 | 2.9521 | 30.25 | 2 | 951.1 | 58.0 | 138.0 | 53.1 |
| −2 3 1 | 2.9438 | 30.34 | 2 | 44.9 | 0.1 | 56.8 | 8.9 |
| 2 −1 3 | 2.9312 | 30.47 | 2 | 45.8 | 0.1 | 58.3 | 9.4 |
| 0 3 −1 | 2.9271 | 30.52 | 2 | 223.2 | 3.1 | 14.5 | 0.6 |
| 0 3 0 | 2.8655 | 31.19 | 2 | 877.3 | 46.2 | 54.1 | 7.7 |
| 0 1 −4 | 2.8412 | 31.46 | 2 | 902.6 | 48.0 | 54.3 | 7.7 |
| 3 −3 0 | 2.7782 | 32.19 | 2 | 311.2 | 5.4 | 21.8 | 1.2 |
| 3 −2 2 | 2.7731 | 32.26 | 2 | 272.7 | 4.1 | 28.4 | 2.0 |
| 1 2 2 | 2.5973 | 34.50 | 2 | 288.3 | 4.0 | 51.6 | 5.8 |
| −1 3 2 | 2.5836 | 34.69 | 2 | 349.1 | 5.8 | 66.1 | 9.4 |
| −1 1 4 | 2.5834 | 34.70 | 2 | 299.1 | 4.3 | 54.5 | 6.4 |
| 1 0 4 | 2.5706 | 34.87 | 2 | 320.5 | 4.8 | 77.4 | 12.8 |
| 0 3 −3 | 2.5442 | 35.25 | 2 | 86.7 | 0.3 | 77.5 | 12.6 |
| 4 −2 0 | 2.4108 | 37.27 | 2 | 845.2 | 29.1 | 26.3 | 1.3 |
| 2 −4 2 | 2.3922 | 37.57 | 2 | 179.9 | 1.3 | 44.0 | 3.6 |
| 1 −4 2 | 2.3550 | 38.18 | 2 | 293.0 | 3.3 | 33.7 | 2.1 |
| 1 −3 4 | 2.3449 | 38.36 | 2 | 285.7 | 3.1 | 35.2 | 2.2 |
| 3 −4 1 | 2.3370 | 38.49 | 2 | 500.6 | 9.5 | 33.6 | 2.0 |
| 3 −3 3 | 2.3306 | 38.60 | 2 | 506.0 | 9.6 | 38.7 | 2.7 |
| −4 1 1 | 2.3177 | 38.82 | 2 | 352.9 | 4.6 | 51.1 | 4.6 |
| 4 −3 1 | 2.2804 | 39.49 | 2 | 16.4 | 0.0 | 131.9 | 29.7 |
| 2 2 −3 | 2.2769 | 39.55 | 2 | 151.7 | 0.8 | 141.1 | 33.9 |
| −1 4 1 | 2.2289 | 40.44 | 2 | 480.9 | 7.9 | 98.6 | 15.9 |
| 2 −4 3 | 2.2244 | 40.52 | 2 | 398.5 | 5.4 | 170.9 | 47.6 |
| 1 −1 5 | 2.2119 | 40.76 | 2 | 465.6 | 7.2 | 97.9 | 15.5 |
| 0 2 4 | 2.1483 | 42.02 | 2 | 805.9 | 20.3 | 99.6 | 15.1 |
| 3 0 3 | 2.1388 | 42.22 | 2 | 349.3 | 3.8 | 32.8 | 1.6 |
| −3 3 3 | 2.1382 | 42.23 | 2 | 381.2 | 4.5 | 41.8 | 2.6 |
| 3 1 2 | 2.0731 | 43.63 | 2 | 526.8 | 8.0 | 218.5 | 68.3 |
| 0 3 3 | 2.0725 | 43.64 | 2 | 21.5 | 0.0 | 52.5 | 3.9 |
| −3 2 4 | 2.0656 | 43.79 | 2 | 576.6 | 9.5 | 230.7 | 75.6 |
| 0 1 5 | 2.0633 | 43.84 | 2 | 2.4 | 0.0 | 46.9 | 3.1 |
| 4 −4 2 | 2.0126 | 45.01 | 2 | 266.8 | 1.9 | 101.8 | 14.0 |
| 2 1 4 | 1.9625 | 46.22 | 2 | 376.7 | 3.6 | 62.1 | 5.0 |
| −2 3 4 | 1.9621 | 46.23 | 2 | 381.0 | 3.7 | 68.9 | 6.1 |
| 0 4 −4 | 1.9082 | 47.62 | 2 | 570.8 | 7.7 | 76.7 | 7.2 |
| 3 2 1 | 1.8861 | 48.21 | 2 | 558.7 | 7.1 | 169.0 | 34.4 |
| 3 1 3 | 1.8757 | 48.50 | 2 | 210.0 | 1.0 | 53.8 | 3.5 |
| −3 1 5 | 1.8753 | 48.50 | 2 | 510.0 | 5.9 | 159.0 | 30.1 |
| 4 1 0 | 1.8645 | 48.80 | 2 | 900.0 | 18.0 | 178.4 | 37.5 |
| −4 1 4 | 1.8575 | 49.00 | 2 | 903.0 | 18.0 | 174.6 | 35.7 |
| −3 5 1 | 1.8556 | 49.05 | 2 | 214.0 | 1.0 | 68.8 | 5.5 |
| 3 −2 5 | 1.8460 | 49.33 | 2 | 190.0 | 0.8 | 62.7 | 4.6 |
| 1 4 −3 | 1.8417 | 49.45 | 2 | 450.0 | 4.4 | 74.7 | 6.4 |
| −5 2 2 | 1.8380 | 49.55 | 2 | 295.1 | 1.9 | 53.2 | 3.3 |
| 1 3 −5 | 1.8352 | 49.64 | 2 | 477.4 | 4.9 | 81.1 | 7.5 |
| 4 −5 0 | 1.8256 | 49.91 | 2 | 600.2 | 7.6 | 104.7 | 12.5 |
| 1 −5 3 | 1.8228 | 50.00 | 2 | 671.7 | 9.5 | 169.3 | 32.5 |
| 4 −3 4 | 1.8196 | 50.09 | 2 | 636.2 | 8.5 | 112.6 | 14.3 |
| 1 −4 5 | 1.8165 | 50.18 | 2 | 665.7 | 9.3 | 168.6 | 32.0 |
| 2 3 2 | 1.7591 | 51.94 | 2 | 664.2 | 8.5 | 106.7 | 12.1 |
| 2 −5 4 | 1.7574 | 51.99 | 2 | 457.8 | 4.0 | 146.4 | 22.7 |
| −2 1 6 | 1.7476 | 52.31 | 2 | 692.3 | 9.1 | 109.9 | 12.7 |
| −2 5 2 | 1.7424 | 52.48 | 2 | 479.4 | 4.3 | 47.6 | 2.4 |
| 2 −1 6 | 1.7317 | 52.82 | 2 | 533.4 | 5.3 | 51.1 | 2.7 |
| −1 3 5 | 1.6919 | 54.17 | 2 | 343.0 | 2.1 | 54.8 | 3.0 |
| 2 4 −2 | 1.6585 | 55.35 | 2 | 546.3 | 5.0 | 76.5 | 5.6 |
| 3 3 0 | 1.6579 | 55.37 | 2 | 319.8 | 1.7 | 96.0 | 8.8 |
| 1 3 4 | 1.6566 | 55.42 | 2 | 464.6 | 3.6 | 111.5 | 11.9 |
| −1 2 6 | 1.6506 | 55.64 | 2 | 476.6 | 3.8 | 111.9 | 11.9 |
| 2 2 −6 | 1.6489 | 55.70 | 2 | 575.9 | 5.5 | 80.0 | 6.1 |
| 3 0 −6 | 1.6470 | 55.77 | 2 | 345.0 | 2.0 | 98.4 | 9.2 |
| 3 3 −3 | 1.6337 | 56.26 | 2 | 529.5 | 4.5 | 31.9 | 1.0 |
| 2 −6 2 | 1.6310 | 56.37 | 2 | 363.3 | 2.1 | 78.7 | 5.8 |
| 3 2 −5 | 1.6291 | 56.44 | 2 | 497.0 | 3.9 | 22.1 | 0.5 |
| 3 −6 0 | 1.6270 | 56.52 | 2 | 548.7 | 4.8 | 64.8 | 3.9 |
| 2 −4 6 | 1.6221 | 56.70 | 2 | 398.7 | 2.5 | 87.6 | 7.1 |
| 3 −3 6 | 1.6172 | 56.89 | 2 | 526.2 | 4.3 | 63.1 | 3.7 |
| 4 −6 1 | 1.6045 | 57.38 | 2 | 267.3 | 1.1 | 96.7 | 8.5 |
| 4 0 4 | 1.6041 | 57.40 | 2 | 649.1 | 6.5 | 138.5 | 17.4 |
| −4 4 4 | 1.6036 | 57.42 | 2 | 616.5 | 5.8 | 134.2 | 16.3 |
| 4 −4 5 | 1.5983 | 57.63 | 2 | 258.6 | 1.0 | 98.4 | 8.7 |
| 3 −6 3 | 1.5948 | 57.76 | 2 | 373.0 | 2.1 | 60.7 | 3.3 |
| 3 −5 5 | 1.5907 | 57.93 | 2 | 380.2 | 2.2 | 59.2 | 3.1 |
| −6 2 1 | 1.5817 | 58.29 | 2 | 87.6 | 0.1 | 63.1 | 3.5 |
| 1 5 −1 | 1.5791 | 58.39 | 2 | 745.2 | 8.2 | 182.1 | 29.3 |
| 1 2 −7 | 1.5668 | 58.90 | 2 | 750.8 | 8.2 | 188.5 | 30.9 |
| −5 5 2 | 1.5597 | 59.19 | 2 | 649.6 | 6.1 | 163.5 | 23.1 |
| 5 −2 4 | 1.5571 | 59.30 | 2 | 592.7 | 5.0 | 154.6 | 20.6 |
| 1 4 3 | 1.5545 | 59.41 | 2 | 525.3 | 3.9 | 36.8 | 1.2 |
| −1 1 7 | 1.5447 | 59.82 | 2 | 490.3 | 3.4 | 32.2 | 0.9 |
| 4 2 −4 | 1.5172 | 61.02 | 2 | 638.7 | 5.5 | 81.1 | 5.4 |
| 6 −2 2 | 1.5054 | 61.55 | 2 | 642.7 | 5.4 | 67.7 | 3.7 |
| −6 4 2 | 1.5052 | 61.56 | 2 | 622.8 | 5.1 | 66.1 | 3.6 |
| −6 1 2 | 1.4964 | 61.96 | 2 | 847.2 | 9.3 | 222.5 | 39.9 |
| 5 −6 2 | 1.4946 | 62.05 | 2 | 455.9 | 2.7 | 60.2 | 2.9 |
| 4 2 2 | 1.4923 | 62.15 | 2 | 272.3 | 1.0 | 65.5 | 3.4 |
| −4 2 6 | 1.4850 | 62.49 | 2 | 312.8 | 1.2 | 70.5 | 4.0 |
| −3 5 4 | 1.4848 | 62.50 | 2 | 525.1 | 3.5 | 33.2 | 0.9 |
| 4 −6 4 | 1.4760 | 62.92 | 2 | 361.7 | 1.6 | 119.3 | 11.2 |
| −5 6 1 | 1.4655 | 63.42 | 2 | 646.3 | 5.1 | 217.8 | 37.0 |
| 5 −3 5 | 1.4609 | 63.64 | 2 | 657.9 | 5.3 | 226.8 | 39.9 |
| −6 1 3 | 1.4490 | 64.23 | 2 | 263.6 | 0.8 | 67.2 | 3.5 |
| 3 4 −1 | 1.4420 | 64.58 | 2 | 284.8 | 1.0 | 112.4 | 9.6 |
| 0 6 0 | 1.4328 | 65.05 | 2 | 272.0 | 0.9 | 70.6 | 3.7 |
| 3 1 −7 | 1.4325 | 65.06 | 2 | 306.7 | 1.1 | 123.4 | 11.5 |
| 0 3 6 | 1.4322 | 65.08 | 2 | 633.0 | 4.7 | 239.5 | 43.1 |
| 0 2 −8 | 1.4206 | 65.67 | 2 | 325.7 | 1.2 | 76.9 | 4.4 |
| 3 −7 1 | 1.4150 | 65.97 | 2 | 573.8 | 3.7 | 41.6 | 1.3 |
| −1 6 2 | 1.4111 | 66.17 | 2 | 475.7 | 2.5 | 76.1 | 4.3 |
| 0 4 5 | 1.4098 | 66.24 | 2 | 187.8 | 0.4 | 99.7 | 7.3 |
| 3 −4 7 | 1.4063 | 66.42 | 2 | 593.3 | 3.9 | 40.1 | 1.2 |
| −3 6 3 | 1.4057 | 66.46 | 2 | 572.4 | 3.6 | 60.5 | 2.7 |
| 0 2 7 | 1.4054 | 66.47 | 2 | 192.2 | 0.4 | 88.8 | 5.7 |
| 1 −1 8 | 1.4003 | 66.75 | 2 | 466.8 | 2.4 | 77.3 | 4.3 |
| 3 −1 7 | 1.3987 | 66.83 | 2 | 569.3 | 3.6 | 65.3 | 3.1 |
| 2 5 −3 | 1.3921 | 67.19 | 2 | 215.9 | 0.5 | 76.9 | 4.3 |
| 6 −6 0 | 1.3891 | 67.36 | 2 | 220.3 | 0.5 | 77.5 | 4.3 |
| 6 −4 4 | 1.3865 | 67.50 | 2 | 222.8 | 0.5 | 78.5 | 4.4 |
| 2 3 −7 | 1.3851 | 67.58 | 2 | 233.4 | 0.6 | 78.8 | 4.4 |
| 6 0 −3 | 1.3765 | 68.06 | 2 | 485.3 | 2.5 | 161.7 | 18.5 |
| 2 2 6 | 1.3730 | 68.26 | 2 | 434.8 | 2.0 | 80.4 | 4.6 |
| −2 4 6 | 1.3728 | 68.27 | 2 | 407.6 | 1.7 | 70.4 | 3.5 |
| 5 1 −5 | 1.3574 | 69.15 | 2 | 307.5 | 1.0 | 72.9 | 3.7 |
| −4 7 1 | 1.3491 | 69.64 | 2 | 105.6 | 0.1 | 118.4 | 9.6 |
| 3 −7 4 | 1.3488 | 69.66 | 2 | 316.0 | 1.0 | 66.0 | 3.0 |
| 3 −6 6 | 1.3456 | 69.84 | 2 | 305.3 | 0.9 | 66.2 | 3.0 |
| 1 6 −2 | 1.3435 | 69.97 | 2 | 242.6 | 0.6 | 118.7 | 9.6 |

### Limits

As a test, six supercells were drawn from the harmonic phonons' own distribution of displacements, with zero-point motion. This is the rms force that the harmonic constants miss in them, as a share of the whole, at the first of 100, 300 and 600 K where it passes 40%. The test's supercell is smaller than the phonons', and has harmonic constants of its own. A large share need not shift an element's mean frequency much.

| T (K) | All atoms of S25 | O | K | Rb | Ta | Au |
| --- | --- | --- | --- | --- | --- | --- |
| 600 | 31% | 30% | 40% | 41% | 32% | 25% |

Texture, absorption, anomalous scattering and diffuse scattering are left out. For Rb in S25 41% of the rms force isn't harmonic at 600 K, so that element's motion is rough from there. No separate long-range electric term is added to the phonons, so the splitting of longitudinal from transverse optical modes is missing at Γ and rough near it.

## Optical properties of KRbTa3AuO9 in polymorph S25

It is one ordered structure, in space group P-1.

#### Set-up

The cell has 60 atoms, and these vectors in Å, which fix the axes x, y and z and all fractional coordinates: a₁ = (9.6313, 0.0216, -0.0051); a₂ = (-4.5710, 8.7443, 0.0052); a₃ = (-0.2532, -2.3525, 11.1637). The ground state is that of r²SCAN+rVV10 in VASP, at 600 eV on a 2×2×2 mesh, with 520 valence electrons.

```
       N       E                     dE             d eps       ncg     rms          rms(c)
DAV:   1    -0.127022786676E+04   -0.12702E+04   -0.25183E+01  8096   0.199E+01    0.163E+02
DAV:   2    -0.126925233818E+04    0.97553E+00   -0.49776E+00  8984   0.127E+01    0.978E+01
DAV:   3    -0.126917286111E+04    0.79477E-01   -0.15934E+00  9584   0.666E+00    0.954E+00
DAV:   4    -0.126914101162E+04    0.31849E-01   -0.42409E-01  9248   0.294E+00    0.778E+00
DAV:   5    -0.126912200847E+04    0.19003E-01   -0.15445E-01 10048   0.164E+00    0.466E+00
DAV:   6    -0.126911945853E+04    0.25499E-02   -0.26561E-02  9768   0.688E-01    0.264E+00
DAV:   7    -0.126912015339E+04   -0.69486E-03   -0.13680E-02 10080   0.564E-01    0.174E+00
DAV:   8    -0.126912074530E+04   -0.59191E-03   -0.40476E-03 10080   0.231E-01    0.221E+00
DAV:   9    -0.126912103451E+04   -0.28921E-03   -0.11862E-03 10072   0.121E-01    0.279E+00
DAV:  10    -0.126912113103E+04   -0.96522E-04   -0.43447E-04  9352   0.789E-02    0.276E+00
DAV:  11    -0.126912117083E+04   -0.39799E-04   -0.26262E-03  8824   0.268E-01    0.216E+00
DAV:  12    -0.126912056945E+04    0.60138E-03   -0.19075E-03  8912   0.133E-01    0.207E+00
DAV:  13    -0.126911998642E+04    0.58303E-03   -0.92191E-04  8960   0.137E-01    0.177E+00
DAV:  14    -0.126911987103E+04    0.11539E-03   -0.11690E-04  5952   0.555E-02    0.157E+00
DAV:  15    -0.126911972171E+04    0.14932E-03   -0.40396E-04  8016   0.713E-02    0.112E+00
DAV:  16    -0.126911969696E+04    0.24746E-04   -0.51915E-05  4184   0.387E-02    0.637E-01
DAV:  17    -0.126911964766E+04    0.49305E-04   -0.18364E-04  7272   0.617E-02    0.453E-01
DAV:  18    -0.126911964286E+04    0.47955E-05   -0.37943E-05  4304   0.326E-02
   1 F= -.12691196E+04 E0= -.12691196E+04  d E =-.174891E-58
```

Its density was then held while many empty bands were found on other meshes. ε₂ is the sum of the squared dipoles of all the vertical transitions at each energy, broadened by Gaussians of 0.1 eV, since tetrahedra need too much memory in so large a cell. This treats electrons and holes as independent, so it has no excitons, no local fields and no transitions that need a phonon. These are the optical run's main settings.

```
ENCUT = 600
NBANDS = 525
ISMEAR = 0
SIGMA = 0.1
METAGGA = R2SCAN
LUSE_VDW = True
BPARAM = 11.95
CPARAM = 0.0093
ICHARG = 11
LOPTICS = True
OMEGAMAX = 120
NEDOS = 12001
CSHIFT = 1e-06
```

#### Convergence

On the 2×2×1 mesh VASP's real part begins with the static tensor:

```
  frequency dependent      REAL DIELECTRIC FUNCTION (independent particle, no local field effects) density-density
     E(ev)        X           Y           Z
    0.000000    4.007579    4.182325    4.028369
```

On the 3×3×2 mesh VASP's real part begins with the static tensor:

```
  frequency dependent      REAL DIELECTRIC FUNCTION (independent particle, no local field effects) density-density
     E(ev)        X           Y           Z
    0.000000    4.007576    4.182764    4.015601
```

| Mesh | Distinct points | Bands | Complete to (eV) | Least direct gap (eV) | ε₁(0) along x | Along y | Along z | Mean |
| --- | --- | --- | --- | --- | --- | --- | --- | --- |
| 2×2×1 | 4 | 528 | 23.07 | 3.673 | 4.007 | 4.182 | 4.028 | 4.072 |
| 3×3×2 | 10 | 528 | 23.06 | 3.677 | 4.007 | 4.182 | 4.015 | 4.068 |

A run is complete up to its top band's lowest level, measured from the valence top. VASP rounds the number of bands up to suit its processors, so two meshes can have unlike numbers. The finer mesh is the one used from here on. As a check, the static limit was also summed directly from the dipoles at the mesh's points, as ε = 1 + (8π e²/V) Σ w r²/ΔE, where r² is the squared dipole as a mean over x, y and z, with e² = 14.400 eV Å, V = 941.36 Å³ and w each point's weight with its spins. That gives 4.068, against 4.069 from VASP. Up to 21 eV, where both runs are complete, this sum is 3.859 on the coarser mesh and 3.855 on the finer. The table shows how this sum and the oscillator strengths build up with the transitions' energy.

| Up to (eV) | ε₁(0) so far | Electrons' worth of strength |
| --- | --- | --- |
| 4 | 1.017 | 0.17 |
| 5 | 1.257 | 3.70 |
| 6 | 1.767 | 14.49 |
| 7 | 2.282 | 29.22 |
| 8 | 2.629 | 42.36 |
| 9 | 2.824 | 51.92 |
| 10 | 3.009 | 63.35 |
| 11 | 3.187 | 76.75 |
| 12 | 3.331 | 89.73 |
| 14 | 3.512 | 110.30 |
| 16 | 3.621 | 126.97 |
| 18 | 3.712 | 144.95 |
| 20 | 3.804 | 167.59 |
| 22 | 3.897 | 195.41 |
| 24 | 3.969 | 221.48 |
| 26 | 3.997 | 233.02 |
| 28 | 4.008 | 238.67 |
| 30 | 4.013 | 241.33 |
| all | 4.068 | 309.43 |

A complete set of bands would give about the cell's 520 electrons, so 211 are missing, all in transitions above 23.06 eV. One electron's strength at the energy ΔE adds (4π e² ħ²/mV)/ΔE² = 1.46 eV²/ΔE² to the static permittivity. So the permittivity here is too low, by at most 211 × 1.46/23.06² = 0.58, and by less as far as those transitions lie higher.

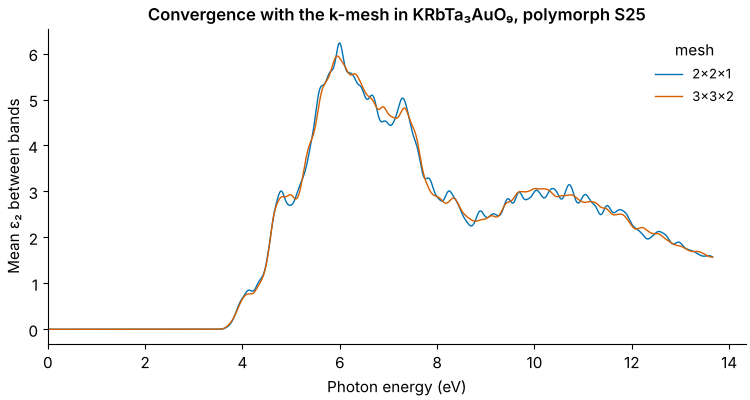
The mean ε₂ of transitions between bands on each k-mesh, as calculated, with no shift and no further smoothing.

#### The gap

The band edges were sought on the finer mesh and in a further run at the held density, at Γ and at the band edges' own points. These are VASP's levels in eV round the gap, where the edges and the least direct gap lie.

```
 k-point     1 :       0.3333    0.0000    0.5000
  band No.  band energies     occupation
    259       2.7307      2.00000
    260       2.7833      2.00000
    261       6.4599      0.00000
    262       6.5803      0.00000
 k-point     2 :       0.0000    0.3333    0.0000
  band No.  band energies     occupation
    259       2.7277      2.00000
    260       2.7740      2.00000
    261       6.4526      0.00000
    262       6.5345      0.00000
```

So r²SCAN+rVV10 has the valence top at (0.333, 0, 0.5) and the conduction bottom at (0, 0.333, 0), and its gap is 6.4526 − 2.7833 = 3.669 eV. The least direct gap is 3.677 eV, at (0.333, 0, 0.5).

A semilocal functional tends to make gaps too narrow, so the levels were calculated again in the hybrid HSE06. A gap needs fewer k-points than a spectrum does. It was run at 500 eV on a 2×2×1 mesh, with the band edges' own points added at no weight where the mesh lacks them. r²SCAN was run first with the same settings and no rVV10, to give the starting orbitals and a gap to compare with.

```
 k-point     5 :       0.3333    0.0000    0.5000
  band No.  band energies     occupation
    259       2.7529      2.00000
    260       2.8054      2.00000
    261       6.4850      0.00000
    262       6.6065      0.00000
 k-point     6 :       0.0000    0.3333    0.0000
  band No.  band energies     occupation
    259       2.7500      2.00000
    260       2.7962      2.00000
    261       6.4781      0.00000
    262       6.5583      0.00000
 k-point     3 :       0.0000    0.5000    0.0000
  band No.  band energies     occupation
    259       2.7403      2.00000
    260       2.8031      2.00000
    261       6.4798      0.00000
    262       6.5629      0.00000
```

Its gap is 6.4781 − 2.8054 = 3.673 eV, and its least direct gap among these few points 3.677 eV. The hybrid then took these settings and cycles.

```
ENCUT = 500
NBANDS = 304
GGA = PE
LHFCALC = True
HFSCREEN = 0.20787
PRECFOCK = Fast
```

```
       N       E                     dE             d eps       ncg     rms          rms(c)
DAV:   1    -0.624396666012E+03   -0.62440E+03   -0.14615E+01  5176   0.147E+01    0.269E+02
DAV:   2    -0.624610392202E+03   -0.21373E+00   -0.20757E+00  6952   0.520E+00    0.339E+02
DAV:   3    -0.624583275494E+03    0.27117E-01   -0.29264E-01  6728   0.210E+00    0.321E+02
DAV:   4    -0.624577820216E+03    0.54553E-02   -0.68127E-02  6368   0.888E-01    0.269E+02
DAV:   5    -0.624581871494E+03   -0.40513E-02   -0.25682E-02  5592   0.516E-01    0.222E+02
DAV:   6    -0.624586685867E+03   -0.48144E-02   -0.93260E-03  3936   0.360E-01    0.175E+02
DAV:   7    -0.624590449519E+03   -0.37637E-02   -0.51994E-03  3104   0.358E-01    0.138E+02
DAV:   8    -0.624593266824E+03   -0.28173E-02   -0.45924E-03  2968   0.344E-01    0.110E+02
DAV:   9    -0.624595441392E+03   -0.21746E-02   -0.49989E-03  3088   0.355E-01    0.893E+01
DAV:  10    -0.624596905858E+03   -0.14645E-02   -0.27754E-03  2576   0.283E-01    0.703E+01
DAV:  11    -0.624597951965E+03   -0.10461E-02   -0.27548E-03  2488   0.290E-01    0.572E+01
DAV:  12    -0.624598635586E+03   -0.68362E-03   -0.11857E-03  2288   0.254E-01    0.441E+01
DAV:  13    -0.624599091403E+03   -0.45582E-03   -0.11306E-03  2192   0.258E-01
   1 F= -.62459909E+03 E0= -.62459909E+03  d E =-.639322E-90
```

These are its levels at every point that was run.

```
 k-point     1 :       0.0000    0.0000    0.0000
  band No.  band energies     occupation
    259       2.0972      2.00000
    260       2.1208      2.00000
    261       6.8167      0.00000
    262       6.8818      0.00000
 k-point     2 :       0.5000    0.0000    0.0000
  band No.  band energies     occupation
    259       2.0659      2.00000
    260       2.0661      2.00000
    261       6.8203      0.00000
    262       6.9195      0.00000
 k-point     3 :       0.0000    0.5000    0.0000
  band No.  band energies     occupation
    259       2.0570      2.00000
    260       2.0987      2.00000
    261       6.7893      0.00000
    262       6.8908      0.00000
 k-point     4 :       0.5000    0.5000    0.0000
  band No.  band energies     occupation
    259       2.0613      2.00000
    260       2.1133      2.00000
    261       6.8233      0.00000
    262       6.9738      0.00000
 k-point     5 :       0.3333    0.0000    0.5000
  band No.  band energies     occupation
    259       2.0881      2.00000
    260       2.1518      2.00000
    261       6.8060      0.00000
    262       6.9400      0.00000
 k-point     6 :       0.0000    0.3333    0.0000
  band No.  band energies     occupation
    259       2.0398      2.00000
    260       2.1092      2.00000
    261       6.7913      0.00000
    262       6.8853      0.00000
```

The valence top lies at (0.333, 0, 0.5) and the conduction bottom at (0, 0.5, 0), so the gap is 6.7893 − 2.1518 = 4.637 eV. Among these points the least direct gap is 4.654 eV, at (0.333, 0, 0.5). At the same settings the hybrid thus changes the gap by +0.965 eV. Those settings, with no rVV10, a lower cutoff and fewer points, take the gap from r²SCAN+rVV10's 3.669 to 3.673 eV, which no error bar here covers. Against the gap of the spectrum's own bands, HSE06's lies 4.6375 − 3.6693 = 0.9682 eV higher. Moving all their empty levels up by that puts their least direct gap at 3.677 + 0.968 = 4.64 eV.

For an error bar both were run again on a 1×1×1 mesh. First r²SCAN, then HSE06:

```
 k-point     2 :       0.3333    0.0000    0.5000
  band No.  band energies     occupation
    259       2.7500      2.00000
    260       2.8029      2.00000
    261       6.4863      0.00000
    262       6.6076      0.00000
 k-point     3 :       0.0000    0.3333    0.0000
  band No.  band energies     occupation
    259       2.7472      2.00000
    260       2.7933      2.00000
    261       6.4789      0.00000
    262       6.5597      0.00000
```

```
 k-point     2 :       0.3333    0.0000    0.5000
  band No.  band energies     occupation
    259       2.0830      2.00000
    260       2.1465      2.00000
    261       6.8057      0.00000
    262       6.9399      0.00000
 k-point     3 :       0.0000    0.3333    0.0000
  band No.  band energies     occupation
    259       2.0342      2.00000
    260       2.1031      2.00000
    261       6.7967      0.00000
    262       6.8915      0.00000
```

Here the gaps are 6.4789 − 2.8029 = 3.676 eV and 6.7967 − 2.1465 = 4.650 eV, so the hybrid's change is +0.974 eV. HSE06's gaps on the two meshes differ by |4.6375 − 4.6502| = 0.0127 eV.

Heavy atoms' orbitals make up part of the band edges, so r²SCAN was also run with spinors and spin–orbit coupling, self-consistently on a 2×2×1 mesh with the band edges' own points added. These are the edges without the coupling, and then with it, where each level holds one electron.

```
 k-point     5 :       0.3333    0.0000    0.5000
  band No.  band energies     occupation
    259       2.5403      2.00000
    260       2.5928      2.00000
    261       6.2725      0.00000
    262       6.3941      0.00000
 k-point     6 :       0.0000    0.3333    0.0000
  band No.  band energies     occupation
    259       2.5374      2.00000
    260       2.5836      2.00000
    261       6.2657      0.00000
    262       6.3459      0.00000
```

```
 k-point     3 :       0.0000    0.5000    0.0000
  band No.  band energies     occupation
    517       2.7555      1.00000
    518       2.7555      1.00000
    519       2.7852      1.00000
    520       2.7852      1.00000
    521       6.2109      0.00000
    522       6.2109      0.00000
    523       6.3004      0.00000
    524       6.3004      0.00000
 k-point     6 :       0.0000    0.3333    0.0000
  band No.  band energies     occupation
    517       2.7533      1.00000
    518       2.7533      1.00000
    519       2.7827      1.00000
    520       2.7827      1.00000
    521       6.2087      0.00000
    522       6.2087      0.00000
    523       6.2953      0.00000
    524       6.2953      0.00000
```

The gap goes from 6.2657 − 2.5928 = 3.673 eV to 6.2087 − 2.7852 = 3.424 eV, a change of -0.249 eV. Added to HSE06's gap, that gives 4.39 eV. The spectrum below leaves the coupling out.

#### Which transitions are allowed

A transition's oscillator strength along an axis is f = ΔE |r|² / (ħ²/2m), with r the dipole between its two states, read from VASP's file WAVEDER. It is added up over degenerate levels, for one spin. ħ²/2m is 3.810 eV Å². Here and below, physical constants are CODATA's. V1 is the highest filled band and C1 the lowest empty one. Here a transition counts as allowed if f reaches 0.05 along some axis, as forbidden if it stays under 0.001, and as weak in between. These are the lowest at the points of the further run, among those from at most the 11 highest filled bands to at most the 7 lowest empty ones, with r²SCAN+rVV10's own energies.

At (0.333, 0, 0.5):

| ΔE (eV) | From | To | r² along x, y, z (Å²) | f along x | f along y | f along z | Kind |
| --- | --- | --- | --- | --- | --- | --- | --- |
| 3.677 | V1 (O p 48% and Au d 46%) | C1 (Ta d 86%) | 0.0025, 0.0009, 0.0002 | 0.0024 | 0.0009 | 0.0002 | weak |
| 3.729 | V2 (Au d 48% and O p 47%) | C1 (Ta d 86%) | 0.0033, 0.0000, 0.0117 | 0.0032 | 0.0000 | 0.0114 | weak |
| 3.764 | V3 (O p 48% and Au d 44%) | C1 (Ta d 86%) | 0.0086, 0.0006, 0.0013 | 0.0085 | 0.0006 | 0.0013 | weak |
| 3.782 | V4 (Au d 49% and O p 45%) | C1 (Ta d 86%) | 0.0029, 0.0032, 0.0003 | 0.0029 | 0.0032 | 0.0003 | weak |
| 3.797 | V1 (O p 48% and Au d 46%) | C2 (Ta d 85%) | 0.0064, 0.0020, 0.0018 | 0.0064 | 0.0020 | 0.0018 | weak |
| 3.846 | V5 (Au d 50% and O p 43%) | C1 (Ta d 86%) | 0.0000, 0.0008, 0.0004 | 0.0000 | 0.0008 | 0.0004 | forbidden |
| 3.850 | V2 (Au d 48% and O p 47%) | C2 (Ta d 85%) | 0.0053, 0.0000, 0.0010 | 0.0053 | 0.0000 | 0.0010 | weak |
| 3.861 | V1 (O p 48% and Au d 46%) | C3 (Ta d 86%) | 0.0268, 0.0025, 0.0005 | 0.0272 | 0.0025 | 0.0005 | weak |
| 3.885 | V3 (O p 48% and Au d 44%) | C2 (Ta d 85%) | 0.0000, 0.0007, 0.0000 | 0.0000 | 0.0008 | 0.0000 | forbidden |
| 3.894 | V6 (Au d 51% and O p 42%) | C1 (Ta d 86%) | 0.0001, 0.0060, 0.0004 | 0.0001 | 0.0061 | 0.0004 | weak |
| 3.903 | V4 (Au d 49% and O p 45%) | C2 (Ta d 85%) | 0.0044, 0.0012, 0.0008 | 0.0045 | 0.0012 | 0.0008 | weak |
| 3.914 | V2 (Au d 48% and O p 47%) | C3 (Ta d 86%) | 0.0005, 0.0018, 0.0011 | 0.0005 | 0.0019 | 0.0011 | weak |

At (0, 0.333, 0):

| ΔE (eV) | From | To | r² along x, y, z (Å²) | f along x | f along y | f along z | Kind |
| --- | --- | --- | --- | --- | --- | --- | --- |
| 3.679 | V1 (Au d 48% and O p 47%) | C1 (Ta d 86%) | 0.0000, 0.0049, 0.0000 | 0.0000 | 0.0048 | 0.0000 | weak |
| 3.725 | V2 (O p 47% and Au d 47%) | C1 (Ta d 86%) | 0.0031, 0.0000, 0.0011 | 0.0030 | 0.0000 | 0.0011 | weak |
| 3.761 | V1 (Au d 48% and O p 47%) | C2 (Ta d 88%) | 0.0006, 0.0016, 0.0001 | 0.0006 | 0.0016 | 0.0001 | weak |
| 3.767 | V3 (Au d 48% and O p 47%) | C1 (Ta d 86%) | 0.0094, 0.0014, 0.0017 | 0.0092 | 0.0014 | 0.0017 | weak |
| 3.807 | V2 (O p 47% and Au d 47%) | C2 (Ta d 88%) | 0.0046, 0.0027, 0.0000 | 0.0046 | 0.0027 | 0.0000 | weak |
| 3.809 | V4 (Au d 52% and O p 42%) | C1 (Ta d 86%) | 0.0066, 0.0020, 0.0010 | 0.0066 | 0.0020 | 0.0010 | weak |
| 3.837 | V1 (Au d 48% and O p 47%) | C3 (Ta d 87%) | 0.0001, 0.0006, 0.0005 | 0.0001 | 0.0006 | 0.0005 | forbidden |
| 3.849 | V3 (Au d 48% and O p 47%) | C2 (Ta d 88%) | 0.0030, 0.0005, 0.0000 | 0.0030 | 0.0005 | 0.0000 | weak |
| 3.856 | V5 (Au d 50% and O p 44%) | C1 (Ta d 86%) | 0.0033, 0.0016, 0.0024 | 0.0033 | 0.0016 | 0.0024 | weak |
| 3.884 | V2 (O p 47% and Au d 47%) | C3 (Ta d 87%) | 0.0163, 0.0048, 0.0012 | 0.0166 | 0.0049 | 0.0012 | weak |
| 3.885 | V6 (Au d 49% and O p 42%) | C1 (Ta d 86%) | 0.0000, 0.0265, 0.0286 | 0.0000 | 0.0271 | 0.0291 | weak |
| 3.891 | V4 (Au d 52% and O p 42%) | C2 (Ta d 88%) | 0.0115, 0.0001, 0.0022 | 0.0117 | 0.0001 | 0.0023 | weak |

At Γ:

| ΔE (eV) | From | To | r² along x, y, z (Å²) | f along x | f along y | f along z | Kind |
| --- | --- | --- | --- | --- | --- | --- | --- |
| 3.699 | V1 (O p 47% and Au d 47%) | C1 (Ta d 85%) | 0.0090, 0.0041, 0.0089 | 0.0088 | 0.0040 | 0.0086 | weak |
| 3.739 | V2 (Au d 48% and O p 46%) | C1 (Ta d 85%) | 0.0000, 0.0000, 0.0000 | 0.0000 | 0.0000 | 0.0000 | forbidden |
| 3.765 | V1 (O p 47% and Au d 47%) | C2 (Ta d 86%) | 0.0000, 0.0000, 0.0000 | 0.0000 | 0.0000 | 0.0000 | forbidden |
| 3.789 | V1 (O p 47% and Au d 47%) | C3 (Ta d 87%) | 0.0109, 0.0295, 0.0037 | 0.0108 | 0.0293 | 0.0037 | weak |
| 3.803 | V3 (Au d 50% and O p 44%) | C1 (Ta d 85%) | 0.0000, 0.0000, 0.0000 | 0.0000 | 0.0000 | 0.0000 | forbidden |
| 3.806 | V2 (Au d 48% and O p 46%) | C2 (Ta d 86%) | 0.0006, 0.0053, 0.0000 | 0.0006 | 0.0053 | 0.0000 | weak |
| 3.812 | V4 (Au d 50% and O p 45%) | C1 (Ta d 85%) | 0.0054, 0.0002, 0.0053 | 0.0054 | 0.0001 | 0.0053 | weak |
| 3.830 | V2 (Au d 48% and O p 46%) | C3 (Ta d 87%) | 0.0000, 0.0000, 0.0000 | 0.0000 | 0.0000 | 0.0000 | forbidden |
| 3.870 | V3 (Au d 50% and O p 44%) | C2 (Ta d 86%) | 0.0009, 0.0009, 0.0104 | 0.0009 | 0.0009 | 0.0106 | weak |
| 3.873 | V5 (Au d 45% and O p 44%) | C1 (Ta d 85%) | 0.0407, 0.0011, 0.0036 | 0.0413 | 0.0011 | 0.0036 | weak |
| 3.878 | V4 (Au d 50% and O p 45%) | C2 (Ta d 86%) | 0.0000, 0.0000, 0.0000 | 0.0000 | 0.0000 | 0.0000 | forbidden |
| 3.890 | V6 (Au d 51% and O p 40%) | C1 (Ta d 85%) | 0.0296, 0.0073, 0.0020 | 0.0302 | 0.0074 | 0.0021 | weak |

The lowest transition, at (0.333, 0, 0.5), goes from O p 48% and Au d 46% to Ta d 86%. It is weak, with f = 0.002 along x. None of the transitions listed is allowed.

#### The spectrum

These are rows of VASP's imaginary part, every 0.1 eV and then every 0.5, on the 3×3×2 mesh, from just under the gap, before any shift.

```
  frequency dependent IMAGINARY DIELECTRIC FUNCTION (independent particle, no local field effects) density-density
     E(ev)      X         Y         Z
    3.400000    0.000003    0.000004    0.000002
    3.500000    0.000466    0.000632    0.000323
    3.600000    0.013573    0.015364    0.009412
    3.700000    0.098980    0.084908    0.056380
    3.800000    0.297706    0.197448    0.141349
    3.900000    0.557165    0.429956    0.323620
    4.000000    0.684075    0.699325    0.614109
    4.100000    0.622400    0.898437    0.769588
    4.200000    0.478974    1.003712    0.827127
    4.300000    0.461741    1.262055    0.987423
    4.400000    0.549582    1.627613    1.098918
    4.500000    0.803967    2.132390    1.451031
    4.600000    1.298041    3.077785    2.231260
    4.700000    2.141553    3.410107    2.567262
    4.800000    3.061783    3.209724    2.357397
    4.900000    2.934683    3.336322    2.355710
    5.000000    2.786693    3.220997    2.756591
    5.100000    2.713272    2.916288    2.924879
    5.200000    3.160669    3.151363    3.011740
    5.300000    3.885776    3.552283    3.612196
    5.400000    4.258596    3.784898    4.147986
    5.500000    4.418190    4.546682    4.348966
    5.600000    4.497233    5.803673    4.913707
    5.700000    4.472025    5.993473    5.573257
    5.800000    5.291982    5.892115    5.516859
    5.900000    5.891081    6.239877    5.563968
    6.000000    5.813028    6.408549    5.472905
    6.100000    5.651484    6.217594    5.319956
    6.200000    6.104445    5.594462    4.921396
    6.300000    6.622306    5.143013    4.936123
    6.400000    6.252200    5.159925    4.893219
    6.500000    5.744123    5.201994    4.658611
    6.600000    5.289998    5.272281    4.625707
    6.700000    4.997496    5.230512    4.589649
    6.800000    4.754012    5.072545    4.536486
    6.900000    4.627974    5.160904    4.714667
    7.000000    4.521506    4.965333    4.542043
    7.100000    4.455405    4.807806    4.542932
    7.200000    4.413046    4.547733    4.886011
    7.300000    4.474700    4.606539    5.354439
    7.400000    4.361678    4.509575    5.181743
    7.500000    3.987975    4.251994    4.981798
    7.600000    3.656069    3.980476    4.537587
    7.700000    3.139448    3.605137    3.691965
    7.800000    2.765601    3.373186    3.285292
    7.900000    2.576133    3.153578    3.120509
    8.000000    2.588418    2.966281    3.090805
    8.100000    2.668883    2.813994    2.923302
    8.200000    2.662082    2.737280    2.844495
    8.300000    2.737608    2.822389    2.952875
    8.400000    2.703603    2.871488    2.792961
    8.500000    2.545156    2.714638    2.496131
    8.600000    2.386160    2.625910    2.369370
    8.700000    2.246326    2.570666    2.342084
    8.800000    2.208373    2.556460    2.299442
    8.900000    2.267281    2.487597    2.417541
    9.000000    2.334882    2.437960    2.441155
    9.100000    2.496259    2.471773    2.423777
    9.200000    2.507332    2.519244    2.290380
    9.300000    2.640690    2.563491    2.349059
    9.400000    3.015266    2.589348    2.571330
    9.500000    3.187613    2.591203    2.587729
    9.600000    3.194573    2.800682    2.687967
    9.700000    3.306081    2.881192    2.784483
    9.800000    3.432072    2.759643    2.766960
    9.900000    3.292700    2.852879    2.908757
   10.000000    3.250443    3.058564    2.901302
   10.100000    3.233690    3.043476    2.887238
   10.200000    3.195774    3.012474    2.945044
   10.300000    3.135334    2.987828    2.925949
   10.400000    2.922020    2.958472    2.869678
   10.500000    2.949134    2.902416    2.821667
   10.600000    2.940639    2.974211    2.788767
   10.700000    2.862045    3.057419    2.847389
   10.800000    2.816278    3.127128    2.800925
   10.900000    2.721633    3.079869    2.698029
   11.000000    2.704704    2.952119    2.641119
   11.100000    2.683710    2.906674    2.724837
   11.200000    2.672083    2.832985    2.815329
   11.300000    2.644359    2.748646    2.763068
   11.400000    2.501024    2.790053    2.622268
   11.500000    2.412015    2.812622    2.589751
   11.600000    2.274330    2.652521    2.581082
   11.700000    2.220149    2.673302    2.620953
   11.800000    2.187959    2.689388    2.624314
   11.900000    2.115116    2.647510    2.432811
   12.000000    1.967266    2.515056    2.264680
   12.100000    1.905601    2.427289    2.231507
   12.200000    1.921968    2.427734    2.291436
   12.300000    1.916623    2.381297    2.185463
   12.400000    1.886598    2.371423    2.013549
   12.500000    1.904232    2.417083    1.924716
   12.600000    1.913211    2.332831    1.903301
   12.700000    1.899190    2.143922    1.841494
   12.800000    1.833214    2.064007    1.762769
   12.900000    1.728922    2.034199    1.728422
   13.000000    1.715043    1.966922    1.744634
   13.100000    1.687316    1.838334    1.735487
   13.200000    1.616587    1.779488    1.719816
   13.300000    1.594872    1.769127    1.722041
   13.400000    1.627409    1.766607    1.647815
   13.500000    1.575362    1.733477    1.583716
   13.600000    1.469012    1.641507    1.622147
   14.000000    1.396556    1.419982    1.406625
   14.500000    1.415608    1.355051    1.425106
   15.000000    1.262438    1.238572    1.315306
   15.500000    1.217799    1.140101    1.242800
   16.000000    1.191778    1.091608    1.200346
   16.500000    1.232619    1.076862    1.208665
   17.000000    1.328872    1.148858    1.300091
   17.500000    1.201889    1.146263    1.236281
   18.000000    1.241265    1.178185    1.246275
   18.500000    1.344603    1.228980    1.381143
   19.000000    1.301347    1.233940    1.318174
   19.500000    1.382905    1.397822    1.453457
   20.000000    1.884682    1.529509    1.577742
   20.500000    1.738059    1.604105    1.678197
   21.000000    1.529624    1.433671    1.474693
   21.500000    1.425951    1.384805    1.418485
   22.000000    1.449135    1.287892    1.327821
   22.500000    1.459862    1.318984    1.412423
   23.000000    1.486533    1.311218    1.428950
```

Every transition under 30 eV was moved up by the 0.968 eV that brings the gap to HSE06's, with its dipole kept, and ε₁ was found again. That takes the mean static permittivity from 4.07 to 3.74, with principal values from 3.62 to 3.93.

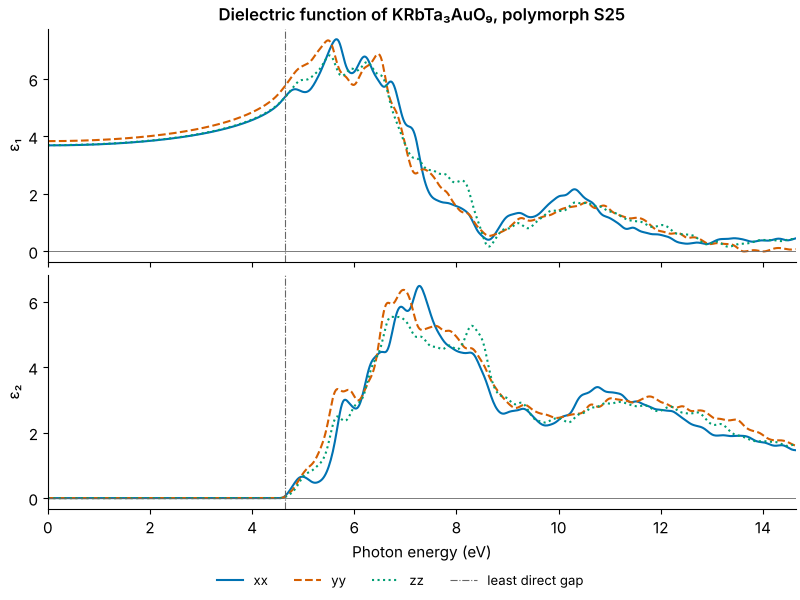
The real (top) and imaginary (bottom) diagonal parts of the dielectric tensor from independent transitions in r²SCAN+rVV10, moved up by 0.97 eV to HSE06's gap, smoothed by 0.05 eV.

The table gives the tensor that results, in the axes above, each value as a mean over 0.02 eV. The complex index is n + ik = √ε, the absorption coefficient is α = 4πk/λ, and the reflectance face on is |(√ε − 1)/(√ε + 1)|². In the table n, k and α are those of the mean of the tensor's diagonal, and R is the mean over its three principal polarisations.

| Energy (eV) | ε₁ xx | ε₁ yy | ε₁ zz | ε₁ xy | ε₁ xz | ε₁ yz | ε₂ xx | ε₂ yy | ε₂ zz | ε₂ xy | ε₂ xz | ε₂ yz | n | k | α (1/µm) | R (%) |
| --- | --- | --- | --- | --- | --- | --- | --- | --- | --- | --- | --- | --- | --- | --- | --- | --- |
| 0.0 | 3.69 | 3.84 | 3.70 | 0.06 | -0.03 | -0.12 | 0.00 | 0.00 | 0.00 | 0.00 | 0.00 | 0.00 | 1.934 | 0.000 | 0.00 | 10.1 |
| 0.5 | 3.70 | 3.85 | 3.70 | 0.06 | -0.04 | -0.12 | 0.00 | 0.00 | 0.00 | 0.00 | 0.00 | 0.00 | 1.936 | 0.000 | 0.00 | 10.2 |
| 1.0 | 3.72 | 3.88 | 3.73 | 0.07 | -0.04 | -0.13 | 0.00 | 0.00 | 0.00 | 0.00 | 0.00 | 0.00 | 1.944 | 0.000 | 0.00 | 10.3 |
| 1.5 | 3.77 | 3.93 | 3.78 | 0.07 | -0.04 | -0.13 | 0.00 | 0.00 | 0.00 | 0.00 | 0.00 | 0.00 | 1.957 | 0.000 | 0.00 | 10.5 |
| 2.0 | 3.84 | 4.01 | 3.85 | 0.08 | -0.04 | -0.14 | 0.00 | 0.00 | 0.00 | 0.00 | 0.00 | 0.00 | 1.976 | 0.000 | 0.00 | 10.7 |
| 2.5 | 3.95 | 4.12 | 3.96 | 0.08 | -0.05 | -0.15 | 0.00 | 0.00 | 0.00 | 0.00 | 0.00 | 0.00 | 2.002 | 0.000 | 0.00 | 11.1 |
| 3.0 | 4.09 | 4.28 | 4.10 | 0.10 | -0.05 | -0.17 | 0.00 | 0.00 | 0.00 | 0.00 | 0.00 | 0.00 | 2.038 | 0.000 | 0.00 | 11.7 |
| 3.5 | 4.28 | 4.51 | 4.30 | 0.12 | -0.07 | -0.19 | 0.00 | 0.00 | 0.00 | 0.00 | 0.00 | 0.00 | 2.088 | 0.000 | 0.00 | 12.4 |
| 3.7 | 4.38 | 4.62 | 4.40 | 0.13 | -0.07 | -0.20 | 0.00 | 0.00 | 0.00 | 0.00 | 0.00 | 0.00 | 2.114 | 0.000 | 0.00 | 12.8 |
| 3.8 | 4.44 | 4.69 | 4.46 | 0.14 | -0.08 | -0.21 | 0.00 | 0.00 | 0.00 | 0.00 | 0.00 | 0.00 | 2.128 | 0.000 | 0.00 | 13.0 |
| 3.9 | 4.50 | 4.76 | 4.52 | 0.14 | -0.08 | -0.22 | 0.00 | 0.00 | 0.00 | 0.00 | 0.00 | 0.00 | 2.143 | 0.000 | 0.00 | 13.2 |
| 4.0 | 4.57 | 4.84 | 4.59 | 0.15 | -0.09 | -0.23 | 0.00 | 0.00 | 0.00 | 0.00 | 0.00 | 0.00 | 2.160 | 0.000 | 0.00 | 13.5 |
| 4.1 | 4.64 | 4.93 | 4.67 | 0.16 | -0.09 | -0.24 | 0.00 | 0.00 | 0.00 | 0.00 | 0.00 | 0.00 | 2.179 | 0.000 | 0.00 | 13.7 |
| 4.2 | 4.73 | 5.03 | 4.75 | 0.17 | -0.10 | -0.25 | 0.00 | 0.00 | 0.00 | 0.00 | 0.00 | 0.00 | 2.199 | 0.000 | 0.00 | 14.0 |
| 4.3 | 4.83 | 5.14 | 4.85 | 0.19 | -0.11 | -0.27 | 0.00 | 0.00 | 0.00 | 0.00 | 0.00 | 0.00 | 2.223 | 0.000 | 0.00 | 14.4 |
| 4.4 | 4.94 | 5.28 | 4.96 | 0.20 | -0.11 | -0.29 | 0.00 | 0.00 | 0.00 | 0.00 | 0.00 | 0.00 | 2.249 | 0.000 | 0.00 | 14.8 |
| 4.5 | 5.08 | 5.44 | 5.10 | 0.23 | -0.12 | -0.32 | 0.00 | 0.00 | 0.00 | 0.00 | 0.00 | 0.00 | 2.282 | 0.000 | 0.00 | 15.2 |
| 4.6 | 5.28 | 5.65 | 5.28 | 0.26 | -0.14 | -0.35 | 0.00 | 0.00 | 0.00 | 0.00 | 0.00 | 0.00 | 2.324 | 0.000 | 0.00 | 15.8 |
| 4.7 | 5.50 | 5.89 | 5.48 | 0.31 | -0.18 | -0.37 | 0.15 | 0.12 | 0.08 | 0.02 | 0.00 | -0.04 | 2.371 | 0.024 | 1.17 | 16.5 |
| 4.8 | 5.65 | 6.15 | 5.71 | 0.36 | -0.20 | -0.40 | 0.39 | 0.25 | 0.19 | 0.07 | -0.01 | -0.03 | 2.416 | 0.057 | 2.77 | 17.2 |
| 4.9 | 5.63 | 6.36 | 5.93 | 0.37 | -0.28 | -0.49 | 0.62 | 0.52 | 0.41 | 0.16 | -0.04 | -0.05 | 2.446 | 0.106 | 5.24 | 17.6 |
| 5.0 | 5.54 | 6.47 | 5.98 | 0.32 | -0.26 | -0.53 | 0.67 | 0.77 | 0.69 | 0.21 | -0.20 | -0.18 | 2.452 | 0.144 | 7.32 | 17.8 |
| 5.1 | 5.55 | 6.53 | 5.97 | 0.25 | -0.13 | -0.48 | 0.57 | 0.95 | 0.78 | 0.22 | -0.19 | -0.20 | 2.459 | 0.156 | 8.08 | 17.9 |
| 5.2 | 5.77 | 6.73 | 6.13 | 0.25 | -0.13 | -0.62 | 0.46 | 1.06 | 0.87 | 0.14 | -0.11 | -0.18 | 2.497 | 0.159 | 8.40 | 18.4 |
| 5.3 | 6.10 | 7.00 | 6.28 | 0.33 | -0.19 | -0.72 | 0.49 | 1.37 | 1.02 | 0.12 | -0.10 | -0.45 | 2.548 | 0.188 | 10.09 | 19.2 |
| 5.4 | 6.50 | 7.21 | 6.55 | 0.44 | -0.24 | -0.56 | 0.60 | 1.75 | 1.18 | 0.13 | -0.17 | -0.66 | 2.609 | 0.226 | 12.37 | 20.2 |
| 5.5 | 6.96 | 7.43 | 6.88 | 0.57 | -0.19 | -0.44 | 0.93 | 2.42 | 1.67 | 0.26 | -0.24 | -0.67 | 2.681 | 0.312 | 17.38 | 21.4 |
| 5.6 | 7.35 | 7.00 | 6.67 | 0.56 | -0.17 | -0.45 | 1.52 | 3.27 | 2.44 | 0.49 | -0.20 | -0.84 | 2.685 | 0.449 | 25.47 | 22.1 |
| 5.7 | 7.43 | 6.28 | 6.12 | 0.44 | -0.23 | -0.15 | 2.49 | 3.34 | 2.51 | 0.62 | -0.27 | -1.10 | 2.625 | 0.530 | 30.60 | 21.8 |
| 5.8 | 6.62 | 6.14 | 6.11 | 0.31 | -0.16 | 0.31 | 3.11 | 3.23 | 2.32 | 0.68 | -0.36 | -1.07 | 2.570 | 0.562 | 33.02 | 21.5 |
| 5.9 | 6.21 | 5.93 | 6.37 | 0.18 | -0.08 | 0.71 | 2.90 | 3.36 | 2.46 | 0.67 | -0.33 | -0.67 | 2.548 | 0.570 | 34.10 | 21.3 |
| 6.0 | 6.19 | 5.72 | 6.34 | 0.17 | -0.07 | 0.60 | 2.72 | 3.10 | 2.85 | 0.60 | -0.29 | -0.10 | 2.532 | 0.571 | 34.75 | 20.9 |
| 6.1 | 6.58 | 6.10 | 6.28 | 0.21 | -0.13 | 0.18 | 2.78 | 2.93 | 2.90 | 0.66 | -0.24 | 0.05 | 2.575 | 0.557 | 34.45 | 21.3 |
| 6.2 | 6.86 | 6.42 | 6.58 | 0.14 | -0.30 | 0.00 | 3.38 | 3.30 | 3.17 | 0.74 | -0.34 | -0.12 | 2.646 | 0.620 | 38.97 | 22.6 |
| 6.3 | 6.57 | 6.47 | 6.58 | 0.12 | -0.23 | 0.03 | 4.08 | 3.62 | 3.83 | 0.71 | -0.70 | -0.21 | 2.658 | 0.724 | 46.20 | 23.5 |
| 6.4 | 6.12 | 6.76 | 6.23 | 0.23 | 0.16 | 0.08 | 4.30 | 3.96 | 4.23 | 0.83 | -0.70 | -0.16 | 2.644 | 0.787 | 51.06 | 24.0 |
| 6.5 | 5.88 | 6.97 | 6.16 | 0.11 | 0.17 | 0.02 | 4.49 | 4.93 | 4.46 | 1.16 | -0.51 | -0.08 | 2.662 | 0.868 | 57.21 | 24.8 |
| 6.6 | 5.65 | 6.14 | 5.99 | -0.24 | 0.21 | -0.09 | 4.41 | 5.99 | 5.17 | 1.23 | -0.57 | -0.01 | 2.627 | 0.988 | 66.09 | 25.7 |
| 6.7 | 6.00 | 5.21 | 5.15 | -0.40 | 0.34 | -0.37 | 4.70 | 5.93 | 5.60 | 1.20 | -0.48 | -0.09 | 2.562 | 1.055 | 71.67 | 26.0 |
| 6.8 | 5.72 | 4.98 | 4.63 | -0.64 | 0.26 | -0.42 | 5.54 | 5.98 | 5.51 | 1.23 | -0.38 | -0.43 | 2.524 | 1.124 | 77.47 | 26.4 |
| 6.9 | 4.93 | 4.46 | 4.15 | -0.92 | 0.24 | -0.29 | 5.92 | 6.34 | 5.56 | 1.21 | -0.58 | -0.62 | 2.447 | 1.214 | 84.89 | 26.9 |
| 7.0 | 4.37 | 3.68 | 3.71 | -1.22 | 0.51 | -0.06 | 5.72 | 6.39 | 5.43 | 1.02 | -0.62 | -0.82 | 2.341 | 1.249 | 88.60 | 26.8 |
| 7.1 | 4.36 | 2.94 | 3.29 | -1.45 | 0.65 | 0.29 | 5.73 | 6.07 | 5.20 | 0.86 | -0.51 | -0.75 | 2.259 | 1.254 | 90.27 | 26.7 |
| 7.2 | 4.07 | 2.64 | 3.26 | -1.76 | 0.82 | 0.43 | 6.34 | 5.38 | 4.88 | 0.47 | -0.39 | -0.44 | 2.211 | 1.252 | 91.33 | 26.6 |
| 7.3 | 3.02 | 2.85 | 3.14 | -1.79 | 0.92 | 0.22 | 6.55 | 5.11 | 4.98 | -0.06 | -0.14 | -0.29 | 2.158 | 1.285 | 95.08 | 26.7 |
| 7.4 | 2.29 | 2.85 | 2.84 | -1.52 | 0.85 | 0.23 | 6.10 | 5.18 | 4.80 | -0.54 | 0.11 | -0.42 | 2.079 | 1.289 | 96.69 | 26.2 |
| 7.5 | 1.90 | 2.71 | 2.83 | -1.16 | 0.71 | 0.32 | 5.59 | 5.22 | 4.62 | -0.65 | 0.20 | -0.31 | 2.024 | 1.271 | 96.59 | 25.4 |
| 7.6 | 1.79 | 2.48 | 2.78 | -1.02 | 0.66 | 0.19 | 5.18 | 5.29 | 4.64 | -0.72 | 0.25 | -0.23 | 1.988 | 1.266 | 97.54 | 25.1 |
| 7.7 | 1.71 | 2.18 | 2.66 | -0.81 | 0.61 | 0.10 | 4.92 | 5.17 | 4.53 | -0.88 | 0.36 | -0.39 | 1.939 | 1.256 | 98.04 | 24.4 |
| 7.8 | 1.69 | 2.12 | 2.72 | -0.46 | 0.48 | 0.25 | 4.69 | 5.09 | 4.62 | -0.89 | 0.44 | -0.57 | 1.930 | 1.244 | 98.35 | 23.9 |
| 7.9 | 1.64 | 1.79 | 2.43 | -0.26 | 0.37 | 0.51 | 4.61 | 5.12 | 4.68 | -0.64 | 0.44 | -0.57 | 1.889 | 1.271 | 101.74 | 24.3 |
| 8.0 | 1.57 | 1.56 | 2.39 | -0.36 | 0.32 | 0.72 | 4.49 | 4.94 | 4.52 | -0.46 | 0.40 | -0.38 | 1.849 | 1.257 | 101.92 | 24.1 |
| 8.1 | 1.50 | 1.34 | 2.49 | -0.48 | 0.34 | 0.72 | 4.45 | 4.71 | 4.63 | -0.53 | 0.46 | -0.19 | 1.830 | 1.255 | 103.07 | 24.2 |
| 8.2 | 1.39 | 1.36 | 2.38 | -0.46 | 0.26 | 0.87 | 4.42 | 4.55 | 5.04 | -0.69 | 0.54 | -0.08 | 1.828 | 1.277 | 106.13 | 24.6 |
| 8.3 | 1.13 | 1.18 | 1.73 | -0.33 | 0.11 | 0.90 | 4.47 | 4.62 | 5.35 | -0.84 | 0.66 | 0.38 | 1.781 | 1.351 | 113.66 | 25.8 |
| 8.4 | 0.72 | 0.86 | 1.15 | -0.08 | -0.19 | 0.53 | 4.25 | 4.41 | 5.10 | -0.89 | 0.56 | 0.68 | 1.671 | 1.372 | 116.83 | 25.8 |
| 8.5 | 0.54 | 0.70 | 0.65 | 0.15 | -0.19 | 0.11 | 3.88 | 4.18 | 4.93 | -0.82 | 0.25 | 0.74 | 1.582 | 1.368 | 117.86 | 25.5 |
| 8.6 | 0.38 | 0.52 | 0.10 | 0.32 | -0.03 | -0.26 | 3.50 | 3.86 | 4.26 | -0.61 | 0.25 | 0.44 | 1.453 | 1.333 | 116.22 | 25.1 |
| 8.7 | 0.45 | 0.55 | 0.24 | 0.29 | -0.07 | -0.21 | 3.00 | 3.52 | 3.52 | -0.40 | 0.31 | 0.12 | 1.375 | 1.216 | 107.20 | 22.6 |
| 8.8 | 0.72 | 0.61 | 0.53 | 0.20 | -0.15 | -0.10 | 2.69 | 3.30 | 3.20 | -0.35 | 0.28 | -0.01 | 1.368 | 1.118 | 99.72 | 20.1 |
| 8.9 | 1.02 | 0.69 | 0.76 | 0.21 | -0.18 | 0.04 | 2.56 | 3.09 | 3.10 | -0.34 | 0.17 | -0.02 | 1.389 | 1.051 | 94.79 | 18.4 |
| 9.0 | 1.24 | 0.78 | 0.78 | 0.24 | -0.12 | 0.06 | 2.62 | 2.92 | 3.07 | -0.30 | 0.10 | 0.07 | 1.406 | 1.021 | 93.09 | 17.8 |
| 9.1 | 1.28 | 0.93 | 0.84 | 0.26 | -0.04 | 0.00 | 2.67 | 2.77 | 2.87 | -0.22 | 0.10 | 0.08 | 1.409 | 0.983 | 90.65 | 16.9 |
| 9.2 | 1.34 | 1.12 | 1.02 | 0.23 | -0.03 | 0.00 | 2.68 | 2.75 | 2.88 | -0.15 | 0.19 | 0.04 | 1.443 | 0.960 | 89.48 | 16.3 |
| 9.3 | 1.31 | 1.17 | 0.89 | 0.16 | -0.13 | -0.01 | 2.75 | 2.86 | 2.94 | -0.12 | 0.21 | 0.09 | 1.448 | 0.985 | 92.86 | 16.9 |
| 9.4 | 1.19 | 1.05 | 0.77 | 0.14 | -0.19 | -0.13 | 2.67 | 2.83 | 2.70 | -0.16 | 0.12 | 0.07 | 1.398 | 0.976 | 92.99 | 16.7 |
| 9.5 | 1.19 | 1.08 | 0.90 | 0.17 | -0.15 | -0.14 | 2.49 | 2.68 | 2.44 | -0.17 | 0.03 | -0.08 | 1.379 | 0.920 | 88.61 | 15.3 |
| 9.6 | 1.27 | 1.14 | 1.09 | 0.20 | -0.08 | -0.02 | 2.33 | 2.61 | 2.37 | -0.16 | 0.02 | -0.14 | 1.390 | 0.876 | 85.19 | 14.2 |
| 9.7 | 1.44 | 1.21 | 1.20 | 0.24 | -0.04 | 0.03 | 2.22 | 2.57 | 2.31 | -0.09 | 0.06 | -0.09 | 1.411 | 0.838 | 82.42 | 13.5 |
| 9.8 | 1.64 | 1.24 | 1.39 | 0.23 | -0.08 | 0.05 | 2.22 | 2.54 | 2.33 | -0.05 | 0.10 | -0.09 | 1.445 | 0.817 | 81.13 | 13.2 |
| 9.9 | 1.78 | 1.31 | 1.42 | 0.23 | -0.12 | 0.06 | 2.27 | 2.46 | 2.44 | 0.00 | 0.08 | -0.05 | 1.470 | 0.813 | 81.55 | 13.2 |
| 10.0 | 1.93 | 1.42 | 1.41 | 0.22 | -0.14 | 0.05 | 2.38 | 2.45 | 2.44 | 0.07 | 0.03 | -0.05 | 1.498 | 0.810 | 82.06 | 13.3 |
| 10.1 | 1.93 | 1.50 | 1.39 | 0.15 | -0.12 | 0.05 | 2.53 | 2.49 | 2.39 | 0.11 | -0.02 | -0.02 | 1.509 | 0.818 | 83.79 | 13.4 |
| 10.2 | 2.01 | 1.53 | 1.54 | 0.13 | -0.10 | 0.00 | 2.52 | 2.54 | 2.28 | 0.13 | -0.02 | -0.05 | 1.528 | 0.801 | 82.77 | 13.1 |
| 10.3 | 2.20 | 1.56 | 1.72 | 0.10 | -0.12 | 0.06 | 2.76 | 2.57 | 2.43 | 0.19 | -0.06 | -0.09 | 1.580 | 0.818 | 85.42 | 13.8 |
| 10.4 | 2.07 | 1.58 | 1.67 | -0.02 | -0.07 | 0.10 | 3.09 | 2.58 | 2.58 | 0.25 | -0.13 | -0.05 | 1.589 | 0.866 | 91.26 | 14.7 |
| 10.5 | 1.86 | 1.71 | 1.68 | -0.16 | 0.02 | 0.10 | 3.19 | 2.63 | 2.59 | 0.19 | -0.12 | 0.02 | 1.589 | 0.882 | 93.84 | 15.0 |
| 10.6 | 1.76 | 1.67 | 1.68 | -0.22 | 0.04 | 0.06 | 3.22 | 2.87 | 2.74 | 0.11 | -0.09 | 0.04 | 1.598 | 0.922 | 99.04 | 15.9 |
| 10.7 | 1.64 | 1.47 | 1.56 | -0.26 | 0.09 | 0.05 | 3.37 | 2.84 | 2.77 | -0.02 | -0.12 | 0.05 | 1.571 | 0.953 | 103.38 | 16.4 |
| 10.8 | 1.35 | 1.55 | 1.58 | -0.16 | 0.24 | 0.03 | 3.40 | 2.76 | 2.81 | -0.11 | -0.05 | 0.08 | 1.555 | 0.962 | 105.31 | 16.6 |
| 10.9 | 1.22 | 1.62 | 1.47 | -0.13 | 0.20 | -0.03 | 3.25 | 2.92 | 2.92 | -0.06 | 0.17 | 0.10 | 1.548 | 0.979 | 108.18 | 16.9 |
| 11.0 | 1.17 | 1.45 | 1.37 | -0.17 | 0.02 | -0.09 | 3.24 | 3.07 | 2.88 | -0.08 | 0.17 | 0.09 | 1.528 | 1.002 | 111.75 | 17.4 |
| 11.1 | 1.05 | 1.32 | 1.36 | -0.18 | 0.01 | -0.18 | 3.22 | 3.02 | 2.92 | -0.17 | 0.07 | 0.02 | 1.506 | 1.014 | 114.09 | 17.6 |
| 11.2 | 0.93 | 1.25 | 1.23 | -0.10 | 0.07 | -0.14 | 3.20 | 3.01 | 2.95 | -0.23 | 0.09 | -0.08 | 1.482 | 1.029 | 116.82 | 17.9 |
| 11.3 | 0.76 | 1.19 | 1.14 | -0.03 | 0.05 | -0.12 | 3.08 | 2.99 | 2.91 | -0.21 | 0.16 | -0.09 | 1.448 | 1.034 | 118.39 | 18.0 |
| 11.4 | 0.81 | 1.13 | 1.07 | -0.03 | -0.03 | -0.07 | 2.90 | 2.94 | 2.85 | -0.18 | 0.18 | -0.13 | 1.426 | 1.015 | 117.28 | 17.5 |
| 11.5 | 0.82 | 1.17 | 1.04 | -0.03 | -0.09 | -0.05 | 2.97 | 2.92 | 2.81 | -0.21 | 0.11 | -0.07 | 1.429 | 1.015 | 118.34 | 17.5 |
| 11.6 | 0.69 | 1.15 | 1.05 | 0.02 | -0.06 | -0.11 | 2.92 | 3.00 | 2.81 | -0.21 | 0.05 | -0.13 | 1.419 | 1.025 | 120.51 | 17.8 |
| 11.7 | 0.66 | 1.07 | 0.95 | 0.04 | -0.01 | -0.02 | 2.84 | 3.08 | 2.85 | -0.19 | 0.06 | -0.17 | 1.405 | 1.040 | 123.38 | 18.2 |
| 11.8 | 0.59 | 0.91 | 0.84 | 0.02 | -0.02 | -0.01 | 2.79 | 3.12 | 2.76 | -0.18 | 0.09 | -0.08 | 1.374 | 1.051 | 125.75 | 18.5 |
| 11.9 | 0.59 | 0.75 | 0.85 | 0.04 | -0.03 | -0.09 | 2.71 | 3.04 | 2.66 | -0.23 | 0.11 | -0.14 | 1.347 | 1.041 | 125.50 | 18.2 |
| 12.0 | 0.57 | 0.70 | 0.92 | 0.08 | -0.05 | -0.02 | 2.70 | 2.93 | 2.66 | -0.24 | 0.12 | -0.20 | 1.339 | 1.031 | 125.44 | 18.0 |
| 12.1 | 0.52 | 0.65 | 0.90 | 0.16 | -0.10 | 0.02 | 2.67 | 2.90 | 2.76 | -0.26 | 0.13 | -0.16 | 1.333 | 1.041 | 127.72 | 18.3 |
| 12.2 | 0.46 | 0.60 | 0.75 | 0.24 | -0.15 | 0.02 | 2.67 | 2.80 | 2.82 | -0.20 | 0.05 | -0.16 | 1.310 | 1.054 | 130.38 | 18.8 |
| 12.3 | 0.33 | 0.64 | 0.60 | 0.26 | -0.07 | 0.05 | 2.60 | 2.75 | 2.71 | -0.11 | 0.02 | -0.14 | 1.276 | 1.052 | 131.13 | 18.9 |
| 12.4 | 0.29 | 0.62 | 0.60 | 0.22 | -0.10 | 0.02 | 2.47 | 2.83 | 2.61 | -0.03 | 0.06 | -0.13 | 1.262 | 1.044 | 131.27 | 18.8 |
| 12.5 | 0.26 | 0.45 | 0.58 | 0.15 | -0.10 | 0.08 | 2.37 | 2.76 | 2.59 | -0.05 | 0.02 | -0.18 | 1.232 | 1.044 | 132.21 | 18.9 |
| 12.6 | 0.28 | 0.49 | 0.57 | 0.19 | -0.06 | 0.14 | 2.25 | 2.64 | 2.58 | -0.09 | 0.02 | -0.07 | 1.220 | 1.021 | 130.40 | 18.3 |
| 12.7 | 0.31 | 0.48 | 0.50 | 0.21 | -0.07 | 0.05 | 2.21 | 2.68 | 2.63 | -0.01 | 0.07 | 0.01 | 1.219 | 1.028 | 132.35 | 18.5 |
| 12.8 | 0.29 | 0.39 | 0.30 | 0.18 | -0.11 | -0.07 | 2.17 | 2.69 | 2.57 | 0.00 | 0.07 | 0.01 | 1.189 | 1.043 | 135.26 | 19.1 |
| 12.9 | 0.24 | 0.27 | 0.23 | 0.15 | -0.15 | -0.12 | 2.07 | 2.62 | 2.38 | 0.00 | 0.04 | -0.12 | 1.143 | 1.031 | 134.75 | 19.2 |
| 13.0 | 0.30 | 0.24 | 0.28 | 0.17 | -0.17 | -0.08 | 1.94 | 2.47 | 2.24 | -0.04 | 0.00 | -0.17 | 1.119 | 0.989 | 130.34 | 18.2 |
| 13.1 | 0.40 | 0.30 | 0.36 | 0.24 | -0.16 | -0.04 | 1.90 | 2.43 | 2.24 | 0.00 | -0.06 | -0.20 | 1.134 | 0.966 | 128.32 | 17.4 |
| 13.2 | 0.43 | 0.26 | 0.25 | 0.23 | -0.11 | -0.02 | 1.93 | 2.42 | 2.28 | 0.08 | -0.08 | -0.22 | 1.128 | 0.979 | 130.94 | 17.8 |
| 13.3 | 0.42 | 0.25 | 0.14 | 0.18 | -0.08 | 0.01 | 1.91 | 2.37 | 2.13 | 0.11 | -0.08 | -0.23 | 1.102 | 0.970 | 130.76 | 17.8 |
| 13.4 | 0.45 | 0.24 | 0.18 | 0.17 | -0.05 | 0.00 | 1.89 | 2.38 | 1.97 | 0.11 | -0.05 | -0.24 | 1.094 | 0.952 | 129.29 | 17.3 |
| 13.5 | 0.45 | 0.12 | 0.25 | 0.15 | -0.07 | 0.03 | 1.91 | 2.42 | 1.91 | 0.15 | -0.04 | -0.31 | 1.090 | 0.955 | 130.69 | 17.4 |
| 13.6 | 0.42 | -0.02 | 0.26 | 0.12 | -0.09 | 0.13 | 1.90 | 2.26 | 1.89 | 0.17 | -0.05 | -0.31 | 1.060 | 0.951 | 131.15 | 17.5 |
| 13.7 | 0.37 | 0.01 | 0.27 | 0.05 | -0.08 | 0.17 | 1.89 | 2.11 | 1.81 | 0.17 | -0.08 | -0.26 | 1.040 | 0.931 | 129.32 | 17.2 |
| 13.8 | 0.32 | 0.04 | 0.32 | 0.05 | -0.06 | 0.19 | 1.80 | 2.05 | 1.75 | 0.12 | -0.09 | -0.24 | 1.027 | 0.910 | 127.22 | 16.7 |
| 13.9 | 0.36 | 0.03 | 0.38 | 0.07 | -0.05 | 0.21 | 1.72 | 2.02 | 1.73 | 0.12 | -0.09 | -0.23 | 1.024 | 0.890 | 125.45 | 16.2 |
| 14.0 | 0.38 | -0.02 | 0.40 | 0.05 | -0.04 | 0.24 | 1.71 | 1.93 | 1.75 | 0.15 | -0.10 | -0.19 | 1.017 | 0.884 | 125.39 | 16.1 |
| 14.1 | 0.36 | 0.02 | 0.39 | 0.03 | 0.00 | 0.24 | 1.67 | 1.81 | 1.73 | 0.14 | -0.11 | -0.16 | 1.003 | 0.865 | 123.64 | 15.8 |
| 14.2 | 0.40 | 0.09 | 0.40 | 0.01 | 0.03 | 0.24 | 1.60 | 1.77 | 1.72 | 0.14 | -0.06 | -0.14 | 1.004 | 0.844 | 121.48 | 15.2 |
| 14.3 | 0.45 | 0.12 | 0.36 | 0.01 | -0.01 | 0.24 | 1.61 | 1.77 | 1.71 | 0.12 | -0.02 | -0.13 | 1.008 | 0.840 | 121.82 | 15.0 |
| 14.4 | 0.41 | 0.10 | 0.35 | 0.01 | -0.04 | 0.27 | 1.63 | 1.76 | 1.62 | 0.13 | -0.06 | -0.12 | 0.995 | 0.839 | 122.40 | 15.2 |
| 14.5 | 0.37 | 0.06 | 0.42 | 0.00 | -0.02 | 0.29 | 1.54 | 1.71 | 1.59 | 0.15 | -0.08 | -0.07 | 0.979 | 0.823 | 120.95 | 15.0 |
| 14.6 | 0.44 | 0.07 | 0.43 | -0.05 | -0.01 | 0.27 | 1.46 | 1.62 | 1.64 | 0.15 | -0.07 | -0.04 | 0.978 | 0.804 | 119.03 | 14.5 |
| 15.0 | 0.53 | 0.18 | 0.45 | -0.06 | 0.07 | 0.18 | 1.38 | 1.41 | 1.41 | 0.12 | -0.07 | 0.01 | 0.960 | 0.730 | 110.94 | 12.4 |
| 15.5 | 0.56 | 0.27 | 0.54 | -0.09 | 0.04 | 0.17 | 1.41 | 1.34 | 1.43 | 0.10 | -0.05 | 0.03 | 0.981 | 0.710 | 111.61 | 11.7 |
| 16.0 | 0.62 | 0.34 | 0.54 | -0.12 | 0.10 | 0.11 | 1.25 | 1.22 | 1.30 | 0.03 | -0.02 | 0.08 | 0.962 | 0.652 | 105.78 | 10.3 |
| 16.5 | 0.72 | 0.54 | 0.63 | -0.11 | 0.09 | 0.10 | 1.23 | 1.14 | 1.24 | -0.06 | 0.00 | 0.02 | 0.998 | 0.604 | 100.98 | 8.6 |
| 17.0 | 0.81 | 0.58 | 0.76 | -0.09 | 0.08 | 0.15 | 1.21 | 1.09 | 1.22 | -0.05 | 0.00 | 0.06 | 1.022 | 0.573 | 98.78 | 7.8 |
| 17.5 | 0.84 | 0.71 | 0.83 | -0.10 | 0.08 | 0.16 | 1.25 | 1.09 | 1.22 | -0.12 | 0.07 | 0.11 | 1.054 | 0.563 | 99.82 | 7.3 |
| 18.0 | 0.73 | 0.69 | 0.75 | 0.06 | 0.00 | 0.07 | 1.31 | 1.14 | 1.28 | -0.14 | 0.07 | 0.16 | 1.040 | 0.599 | 109.27 | 8.0 |
| 18.5 | 0.80 | 0.80 | 0.82 | 0.03 | 0.01 | 0.06 | 1.20 | 1.15 | 1.24 | -0.10 | 0.07 | 0.09 | 1.060 | 0.563 | 105.58 | 7.0 |
| 19.0 | 0.88 | 0.84 | 0.84 | 0.05 | -0.02 | 0.04 | 1.24 | 1.19 | 1.25 | -0.11 | 0.07 | 0.05 | 1.084 | 0.567 | 109.20 | 7.1 |
| 19.5 | 0.85 | 0.75 | 0.79 | 0.10 | -0.05 | 0.00 | 1.35 | 1.24 | 1.38 | -0.07 | 0.12 | 0.07 | 1.081 | 0.611 | 120.67 | 8.1 |
| 20.0 | 0.81 | 0.85 | 0.77 | 0.18 | -0.14 | -0.01 | 1.29 | 1.25 | 1.32 | -0.07 | 0.05 | 0.09 | 1.080 | 0.597 | 120.96 | 8.0 |
| 20.5 | 0.96 | 0.77 | 0.76 | 0.11 | -0.12 | -0.04 | 1.40 | 1.40 | 1.44 | 0.04 | -0.05 | 0.05 | 1.111 | 0.636 | 132.23 | 8.7 |
| 21.0 | 0.92 | 0.73 | 0.67 | 0.13 | -0.07 | 0.01 | 1.93 | 1.53 | 1.58 | 0.08 | -0.04 | 0.04 | 1.146 | 0.733 | 156.03 | 11.0 |
| 21.5 | 0.30 | 0.44 | 0.43 | 0.06 | -0.01 | -0.07 | 1.71 | 1.60 | 1.68 | 0.08 | -0.06 | 0.09 | 1.025 | 0.813 | 177.25 | 13.9 |
| 22.0 | 0.24 | 0.40 | 0.36 | 0.03 | 0.00 | -0.05 | 1.53 | 1.46 | 1.48 | 0.17 | -0.08 | -0.04 | 0.966 | 0.771 | 171.91 | 13.4 |
| 22.5 | 0.25 | 0.22 | 0.25 | -0.14 | 0.04 | 0.04 | 1.42 | 1.37 | 1.40 | 0.03 | -0.05 | 0.02 | 0.911 | 0.766 | 174.63 | 14.1 |
| 23.0 | 0.15 | 0.22 | 0.29 | -0.09 | 0.08 | 0.11 | 1.44 | 1.28 | 1.34 | -0.04 | -0.01 | 0.04 | 0.893 | 0.759 | 176.85 | 14.3 |
| 23.5 | 0.21 | 0.12 | 0.12 | -0.03 | 0.04 | -0.02 | 1.50 | 1.32 | 1.40 | -0.06 | 0.02 | 0.06 | 0.884 | 0.795 | 189.41 | 15.5 |
| 24.0 | -0.20 | 0.04 | 0.00 | 0.00 | 0.01 | -0.04 | 1.47 | 1.31 | 1.43 | -0.09 | 0.05 | 0.05 | 0.822 | 0.853 | 207.58 | 18.7 |

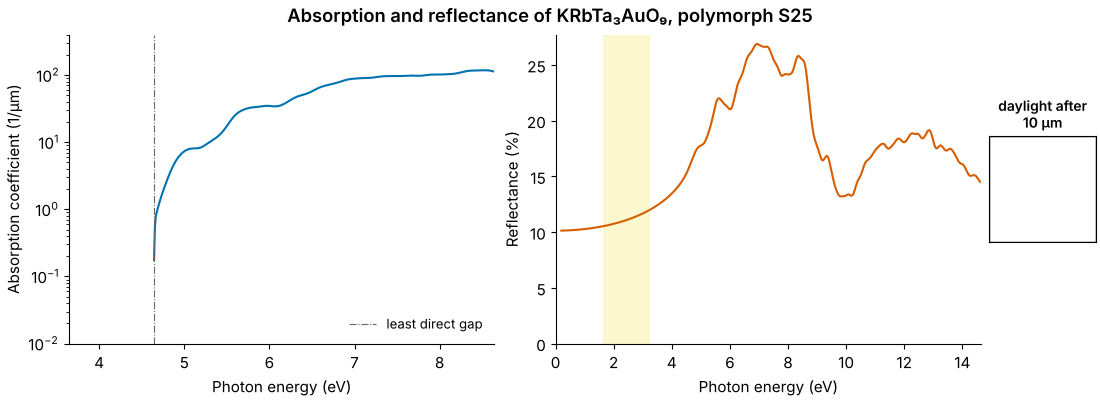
The absorption coefficient of the mean permittivity (left), and the reflectance face on as a mean over polarisations, smoothed by 0.05 eV (middle), moved up by 0.97 eV to HSE06's gap. Yellow marks the visible range. The square is the colour of daylight after 10 µm of the crystal, with no loss to reflection.

Daylight that has passed 10 µm of the crystal has the CIELAB coordinates L* 100, a* 0, b* 0, which is colourless. With no shift it has L* 100, a* 0, b* 0, which is colourless. Daylight and the eye are the CIE's standards, D65 and the observer of 1931.

These are the most prominent peaks of the mean ε₂ between bands below 15 eV, after smoothing by 0.1 eV. The shares are those of the transitions within 0.25 eV of each, by the shells on which they start and end.

| Energy (eV) | ε₂ | Largest shares |
| --- | --- | --- |
| 6.94 | 5.82 | O p → Ta d 47%, Au d → Ta d 17% and O p → O p 11% |
| 11.06 | 3.05 | O p → Ta d 32% and O p → O p 11% |

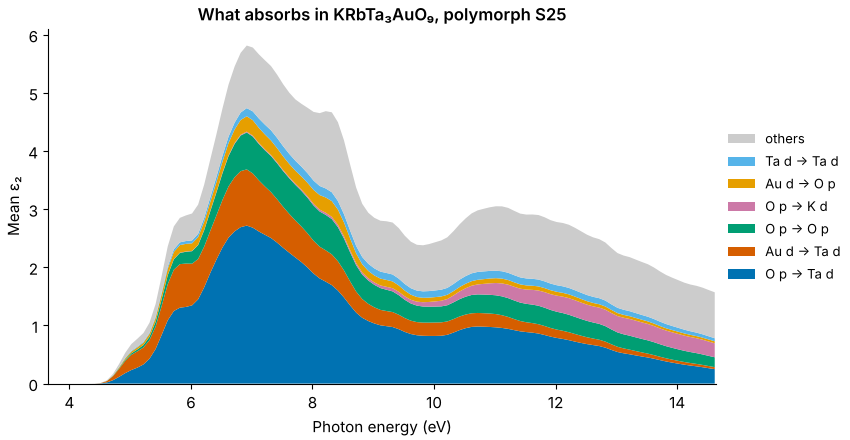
The mean ε₂, moved up by 0.97 eV to HSE06's gap, smoothed by 0.1 eV and split by the shells on which its transitions start and end. The shares are those at the coarser mesh's points, by the states' weights in the atoms' spheres.

#### Energy loss and films

A fast electron loses energy in proportion to −Im(1/ε), which peaks at a plasmon, where ε₁ passes through zero. A peak at which ε₁ stays far from zero comes from transitions between bands, and the main plasmon can lie above the range shown. Local fields, which are left out, move such peaks, and transitions above 30 eV count here only by their static part. The curve is highest near the end of its range, and isn't reliable there, since local fields can damp such a rise strongly and the calculated bands are running out.

A free-standing film of thickness d passes the share |(1 − r²) e^(iδ) / (1 − r² e^(2iδ))|² of the light, with r = (√ε − 1)/(√ε + 1) and δ = 2π √ε d/λ. The table gives it in %, for the mean permittivity.

| Wavelength (nm) | 50 nm | 200 nm | 1000 nm |
| --- | --- | --- | --- |
| 193 | 4.5 | 0.0 | 0.0 |
| 248 | 61.2 | 17.1 | 0.0 |
| 355 | 62.6 | 65.9 | 76.7 |
| 405 | 62.4 | 99.8 | 95.4 |
| 486 | 65.5 | 69.0 | 77.7 |
| 589 | 70.8 | 70.2 | 76.0 |
| 656 | 74.0 | 84.2 | 100.0 |
| 1064 | 86.8 | 77.8 | 71.7 |
| 1550 | 93.1 | 66.3 | 66.3 |
| 2500 | 97.2 | 74.4 | 67.0 |

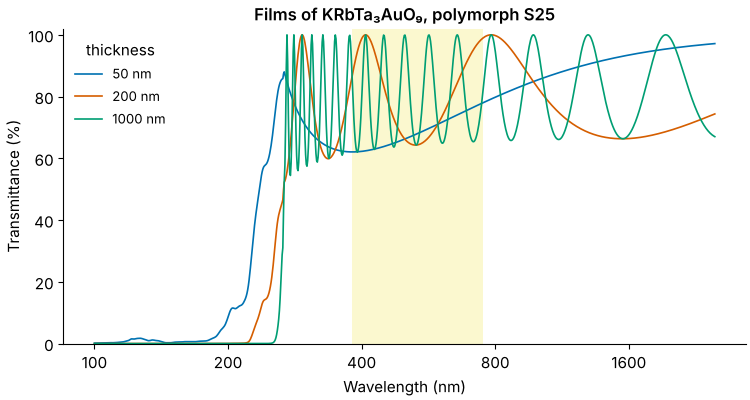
The transmittance of free-standing films of fine grains, with their interference fringes, moved up by 0.97 eV to HSE06's gap. Yellow marks the visible range.

#### Refractive index

Under the gap the principal indices are the roots of the tensor's eigenvalues, and the birefringence is the greatest less the least. The lattice's part, which lowers the index in the infrared, is left out.

| Wavelength (nm) | Least | Middle | Greatest | Mean | Birefringence |
| --- | --- | --- | --- | --- | --- |
| 355 | 2.045 | 2.057 | 2.159 | 2.087 | 0.114 |
| 405 | 2.005 | 2.017 | 2.108 | 2.043 | 0.103 |
| 486 | 1.970 | 1.981 | 2.063 | 2.005 | 0.094 |
| 589 | 1.947 | 1.958 | 2.035 | 1.980 | 0.088 |
| 656 | 1.938 | 1.949 | 2.024 | 1.970 | 0.086 |
| 1064 | 1.916 | 1.928 | 1.998 | 1.947 | 0.082 |
| 1550 | 1.909 | 1.921 | 1.989 | 1.940 | 0.080 |
| 2500 | 1.906 | 1.917 | 1.985 | 1.936 | 0.079 |
| 5000 | 1.904 | 1.915 | 1.983 | 1.934 | 0.079 |

The Abbe number is (n₅₈₉ − 1)/(n₄₈₆ − n₆₅₆) = 0.9801/0.03442 = 28. Infrared phonons and excitons, which are missing, would both lower it.

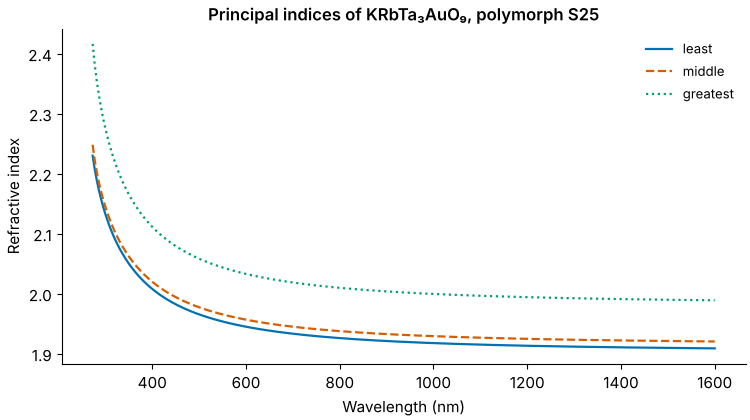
The three principal refractive indices where the crystal doesn't absorb by direct transitions, moved up by 0.97 eV to HSE06's gap. The lattice's part is left out.

Up to 3.48 eV the mean permittivity fits Sellmeier's form n² = 2.0407 + 1.6995 λ²/(λ² − 0.03351), with λ in µm, and misses by 2.8e-04 as a root mean square. From it come the group index, n − λ dn/dλ, and the dispersion of the group velocity, λ³/(2πc²) d²n/dλ². The lattice's part, which turns the dispersion negative in the infrared, is left out.

| Wavelength (nm) | Index | Group index | Dispersion (fs²/mm) |
| --- | --- | --- | --- |
| 405 | 2.044 | 2.312 | 750 |
| 486 | 2.005 | 2.169 | 503 |
| 589 | 1.980 | 2.082 | 358 |
| 656 | 1.971 | 2.050 | 303 |
| 1064 | 1.947 | 1.975 | 161 |
| 1550 | 1.940 | 1.953 | 105 |
| 2500 | 1.936 | 1.941 | 64 |

#### Excitons

The gap is indirect, so this is the exciton between the two band edges, and not the one that light makes directly. The band structure's run gave the edges' curvatures along x, y and z, as inverse masses in units of the free electron's: 0.084, 0.205, 0.121 for holes and 0.430, 0.047, 0.126 for electrons. Their means are 0.137 and 0.201, so the reduced mass is μ = 1/(0.137 + 0.201) = 2.962. With the electronic permittivity ε = 3.74, the hydrogen model binds an exciton by 13.606 eV × μ/ε² = 2881 meV, at a radius of 0.529 Å × ε/μ = 0.7 Å. That radius is under 8 Å, the least at which the model is trusted here, so the number only says that the exciton is tightly bound.

#### Error bars

Each value was found again from the coarser mesh's spectrum, and with the gap raised by its own error bar. Its error bar is the root of the sum of the two changes' squares. That covers the sampling of the Brillouin zone alone. The last column has each value with r²SCAN+rVV10's own gap, and so shows how much it hangs on the functional. Neither covers excitons, local fields or the lattice's motion.

|  | Finer mesh | Coarser mesh | Gap raised by its error bar | ± | With no shift |
| --- | --- | --- | --- | --- | --- |
| Mean electronic permittivity after the shift | 3.740 | 3.743 | 3.736 | 0.005 | 4.068 |
| Least principal permittivity | 3.623 | 3.628 | 3.620 | 0.006 | 3.929 |
| Greatest principal permittivity | 3.930 | 3.934 | 3.926 | 0.006 | 4.297 |
| Mean index at 589 nm | 1.9801 | 1.9811 | 1.9789 | 0.0016 | 2.0886 |
| Birefringence at 589 nm without local fields | 0.0884 | 0.0881 | 0.0882 | 0.0003 | 0.1075 |
| Abbe number | 28.5 | 28.4 | 28.6 | 0.1 | 19.2 |
| Energy at which absorption first reaches 1 per µm (eV) | 4.686 | 4.703 | 4.698 | 0.022 | 3.741 |
| Absorption 0.5 eV above the least direct gap (1/µm) | 8.11 | 8.85 | 8.12 | 0.74 | 6.51 |
| Absorption 1 eV above the least direct gap (1/µm) | 28.24 | 28.51 | 28.33 | 0.28 | 23.23 |
| Reflectance at 589 nm (%) | 10.82 | 10.83 | 10.80 | 0.02 | 12.42 |

The error bar of HSE06's gaps is the 0.0127 eV between its two meshes, and covers the mesh alone.

#### Limits

The shift rests on HSE06. Another hybrid can give another gap, which the error bars don't cover.

The exciton's radius is too small for the hydrogen model, so its binding is only a rough size.

Local fields differ between the axes, so they can change the birefringence by far more than its error bar here. A self-consistent response to a field includes them, and this spectrum doesn't.

Gaussians at a few k-points give the absorption just above the edge as separate bumps, and what they spill under the least direct gap is cut from ε₂ but kept in ε₁. So the onset and any thin film's efficiency are rough.

```

mean index at 589 nm: 2.019, not 1.980 (2% more)
local fields are still left out, and the other values, tables and pictures keep the first bands
wall time: 3390 s on 16 CPU cores (AMD EPYC)
```

Further known sources of error: the limited number of empty bands.

## Carrier masses of KRbTa3AuO9 (S25)

The bands are VASP's, in r²SCAN, with a Hubbard U where the polymorph has one.

The values are those of state S25, which stands for the polymorph.

### The bands

The cell, in Å, is the one relaxed in r²SCAN+rVV10, with 60 atoms. Tensors below are in its Cartesian frame, directions in square brackets are the nearest short multiples of its vectors, within 8°, and k-points are fractions of its reciprocal vectors.

```
    9.6313     0.0216    -0.0051
   -4.5710     8.7443     0.0052
   -0.2532    -2.3525    11.1637
```

The density was found in r²SCAN without spin–orbit coupling, in VASP, with plane waves to 500 eV on a 3×3×3 mesh. rVV10, which serves the forces, is left out.

VASP printed these iterations, with the energy, its change and the residuals:

```
       N       E                     dE             d eps       ncg     rms          rms(c)
DAV:   1    -0.128721609925E+04   -0.12872E+04   -0.26316E+01 14208   0.214E+01    0.152E+02
DAV:   2    -0.128573668689E+04    0.14794E+01   -0.59111E+00 15240   0.132E+01    0.879E+01
DAV:   3    -0.128574100685E+04   -0.43200E-02   -0.22078E+00 16120   0.629E+00    0.901E+00
DAV:   4    -0.128565946876E+04    0.81538E-01   -0.48612E-01 16480   0.361E+00    0.725E+00
DAV:   5    -0.128565792730E+04    0.15415E-02   -0.10525E-01 16976   0.127E+00    0.453E+00
DAV:   6    -0.128565039036E+04    0.75369E-02   -0.48495E-02 16120   0.964E-01    0.159E+00
DAV:   7    -0.128565083038E+04   -0.44002E-03   -0.15054E-02 17536   0.436E-01    0.114E+00
DAV:   8    -0.128565097252E+04   -0.14214E-03   -0.21927E-03 14176   0.210E-01    0.517E-01
DAV:   9    -0.128565104665E+04   -0.74125E-04   -0.24891E-03 14880   0.218E-01    0.286E-01
DAV:  10    -0.128565099434E+04    0.52311E-04   -0.46500E-04  8624   0.137E-01    0.136E-01
DAV:  11    -0.128565104314E+04   -0.48797E-04   -0.45171E-04  8440   0.834E-02    0.158E-01
DAV:  12    -0.128565101510E+04    0.28033E-04   -0.13861E-04  6830   0.105E-01    0.409E-02
DAV:  13    -0.128565102095E+04   -0.58473E-05   -0.68343E-05  6760   0.563E-02
   1 F= -.12856510E+04 E0= -.12856510E+04  d E =-.249136E-38
```

Transport needs the bands' slopes within a few kT of each edge, which a uniform mesh smooths over where a valley is narrow. So the levels were found on a 6×6×4 mesh. No band bends sharply enough near an edge to need a finer spacing there. The mesh has 76 distinct k-points. 28 valence and 16 conduction bands come within 1.2 eV of the edges, and BoltzTraP2 fitted each by a Fourier series that reaches 95 Å in real space. The density, the levels and the fit took 13630 s on 16 CPUs (AMD EPYC).

These are the levels in eV that VASP returned at those k-points, beginning with the nearest to either edge. V1 is the highest valence level and C1 the lowest conduction level.

| k | V3 | V2 | V1 | C1 | C2 | C3 |
| --- | --- | --- | --- | --- | --- | --- |
| (0.5, 0, 0.5) | 2.7295 | 2.7527 | 2.8105 | 6.4820 | 6.6493 | 6.6616 |
| (0.333, 0, 0.5) | 2.7185 | 2.7533 | 2.8058 | 6.4852 | 6.6066 | 6.6699 |
| (0.333, 0.167, 0.5) | 2.7135 | 2.7559 | 2.8041 | 6.4884 | 6.6274 | 6.6521 |
| (0, 0.5, 0) | 2.7209 | 2.7407 | 2.8034 | 6.4800 | 6.5630 | 6.6464 |
| (0, 0.333, 0.25) | 2.6933 | 2.7504 | 2.7918 | 6.4745 | 6.5543 | 6.6401 |
| (0.333, 0, 0.25) | 2.7127 | 2.7576 | 2.8033 | 6.4968 | 6.5729 | 6.6852 |
| (0.167, −0.333, −0.25) | 2.6990 | 2.7379 | 2.7828 | 6.4752 | 6.5567 | 6.6615 |
| (0.5, 0.167, 0.5) | 2.7092 | 2.7549 | 2.8025 | 6.4886 | 6.6254 | 6.6841 |
| (0.167, 0.333, −0.25) | 2.7141 | 2.7414 | 2.8016 | 6.5097 | 6.5472 | 6.6429 |
| (0, 0.167, 0.25) | 2.6954 | 2.7561 | 2.7841 | 6.4764 | 6.5429 | 6.6419 |
| (0.5, 0, 0.25) | 2.7078 | 2.7580 | 2.8011 | 6.4879 | 6.6120 | 6.6927 |
| (0.167, 0.5, 0) | 2.7113 | 2.7389 | 2.8005 | 6.4923 | 6.5754 | 6.6531 |
| (0.167, −0.167, −0.25) | 2.6900 | 2.7542 | 2.7741 | 6.4774 | 6.5642 | 6.6480 |
| (0.167, 0.333, 0) | 2.7143 | 2.7526 | 2.8001 | 6.5017 | 6.5588 | 6.6590 |
| (0, 0.5, 0.25) | 2.7116 | 2.7412 | 2.7997 | 6.4897 | 6.5573 | 6.6238 |
| (0, 0.333, 0) | 2.7073 | 2.7503 | 2.7965 | 6.4783 | 6.5585 | 6.6354 |
| (0.167, −0.333, 0) | 2.6895 | 2.7402 | 2.7884 | 6.4786 | 6.5840 | 6.6289 |
| (0.5, 0.167, −0.25) | 2.7042 | 2.7484 | 2.7991 | 6.4978 | 6.5916 | 6.7000 |
| (0.333, 0.333, −0.25) | 2.7063 | 2.7367 | 2.7987 | 6.5098 | 6.5708 | 6.6961 |
| (0.333, 0.167, −0.25) | 2.7052 | 2.7529 | 2.7981 | 6.4931 | 6.5980 | 6.6776 |
| (0.167, 0.5, −0.25) | 2.7033 | 2.7329 | 2.7978 | 6.4972 | 6.5442 | 6.6628 |
| (0.167, 0.167, 0.5) | 2.7093 | 2.7567 | 2.7975 | 6.4911 | 6.5737 | 6.6302 |
| (0.167, 0, 0.25) | 2.6974 | 2.7542 | 2.7972 | 6.5020 | 6.5347 | 6.6558 |
| (0.167, 0.333, 0.5) | 2.7078 | 2.7504 | 2.7967 | 6.5014 | 6.5797 | 6.6114 |
| (0, 0.333, −0.25) | 2.7147 | 2.7467 | 2.7962 | 6.4988 | 6.5619 | 6.5918 |
| (0.333, 0.333, 0) | 2.7039 | 2.7498 | 2.7957 | 6.5088 | 6.5952 | 6.6803 |
| (0.333, 0.167, 0.25) | 2.7114 | 2.7724 | 2.7949 | 6.4954 | 6.5997 | 6.6779 |
| (0.167, −0.167, 0) | 2.6835 | 2.7490 | 2.7836 | 6.4832 | 6.5850 | 6.5995 |
| (0.333, −0.167, 0.25) | 2.6999 | 2.7477 | 2.7943 | 6.5062 | 6.5609 | 6.6695 |
| (0, 0.167, 0) | 2.6904 | 2.7623 | 2.7837 | 6.4836 | 6.5544 | 6.6064 |
| (0, 0.5, 0.5) | 2.7061 | 2.7467 | 2.7941 | 6.5067 | 6.5570 | 6.5866 |
| (0.333, 0.5, 0) | 2.6871 | 2.7284 | 2.7939 | 6.5020 | 6.6146 | 6.6651 |
| (0.333, 0.333, 0.5) | 2.6949 | 2.7494 | 2.7934 | 6.5015 | 6.5950 | 6.6761 |
| (0.167, 0.167, 0.25) | 2.7041 | 2.7682 | 2.7931 | 6.4934 | 6.5558 | 6.6564 |
| (0.333, 0, −0.25) | 2.6891 | 2.7581 | 2.7924 | 6.4851 | 6.6262 | 6.6487 |
| (0.167, 0, 0.5) | 2.6990 | 2.7552 | 2.7926 | 6.4912 | 6.5518 | 6.6579 |
| (0.167, 0.5, 0.25) | 2.7101 | 2.7484 | 2.7924 | 6.5004 | 6.5926 | 6.6114 |
| (0.167, 0.333, 0.25) | 2.7006 | 2.7635 | 2.7922 | 6.4957 | 6.5801 | 6.6380 |
| (0.167, 0.167, −0.25) | 2.7034 | 2.7587 | 2.7921 | 6.4959 | 6.5805 | 6.6091 |
| (0, 0, 0) | 2.6861 | 2.7510 | 2.7915 | 6.4927 | 6.5588 | 6.5828 |
| (0.333, −0.167, −0.25) | 2.6841 | 2.7625 | 2.7740 | 6.4865 | 6.6188 | 6.6553 |
| (0.5, 0.5, 0) | 2.6662 | 2.7202 | 2.7910 | 6.5037 | 6.6390 | 6.6663 |
| (0, 0.333, 0.5) | 2.7113 | 2.7501 | 2.7907 | 6.4961 | 6.5473 | 6.6070 |
| (0.167, 0, −0.25) | 2.6893 | 2.7585 | 2.7834 | 6.4877 | 6.5775 | 6.6208 |
| (0.167, 0, 0) | 2.6849 | 2.7552 | 2.7901 | 6.4963 | 6.5631 | 6.6165 |
| (0.333, −0.167, 0.5) | 2.7020 | 2.7558 | 2.7901 | 6.4932 | 6.5817 | 6.6840 |
| (0.167, 0.5, 0.5) | 2.7058 | 2.7428 | 2.7899 | 6.5122 | 6.5415 | 6.6335 |
| (0.5, 0.333, −0.25) | 2.7031 | 2.7337 | 2.7899 | 6.5106 | 6.5833 | 6.6930 |
| (0.333, 0.5, −0.25) | 2.7024 | 2.7248 | 2.7891 | 6.5071 | 6.5673 | 6.6963 |
| (0, 0.167, 0.5) | 2.7033 | 2.7588 | 2.7828 | 6.4892 | 6.5361 | 6.6342 |
| (0.5, 0.333, 0) | 2.6837 | 2.7378 | 2.7885 | 6.5044 | 6.6248 | 6.6644 |
| (0, 0, 0.5) | 2.6927 | 2.7572 | 2.7835 | 6.4895 | 6.5325 | 6.6486 |
| (0.333, 0, 0) | 2.6860 | 2.7638 | 2.7883 | 6.4974 | 6.5820 | 6.6742 |
| (0.5, 0, 0) | 2.6900 | 2.7669 | 2.7882 | 6.4972 | 6.5898 | 6.7019 |
| (0.5, 0.167, 0.25) | 2.6928 | 2.7680 | 2.7882 | 6.4911 | 6.6389 | 6.6697 |
| (0.333, 0.167, 0) | 2.7007 | 2.7704 | 2.7877 | 6.5029 | 6.5802 | 6.6893 |
| (0, 0, 0.25) | 2.6896 | 2.7542 | 2.7874 | 6.4932 | 6.5329 | 6.6290 |
| (0.333, −0.333, −0.25) | 2.6890 | 2.7419 | 2.7770 | 6.4906 | 6.5924 | 6.6812 |
| (0.167, 0.167, 0) | 2.6970 | 2.7724 | 2.7860 | 6.5010 | 6.5507 | 6.6446 |
| (0.167, −0.167, 0.25) | 2.6938 | 2.7559 | 2.7859 | 6.5050 | 6.5354 | 6.6339 |
| (0.5, 0.167, 0) | 2.6904 | 2.7618 | 2.7855 | 6.5003 | 6.6008 | 6.6858 |
| (0.333, −0.333, 0) | 2.6764 | 2.7311 | 2.7852 | 6.4933 | 6.6190 | 6.6395 |
| (0.167, −0.167, 0.5) | 2.6985 | 2.7608 | 2.7763 | 6.4931 | 6.5390 | 6.6614 |
| (0.333, 0.333, 0.25) | 2.6944 | 2.7697 | 2.7842 | 6.5027 | 6.6238 | 6.6590 |
| (0.5, 0.5, 0.25) | 2.6898 | 2.7306 | 2.7834 | 6.5067 | 6.6021 | 6.6952 |
| (0.333, −0.167, 0) | 2.6809 | 2.7496 | 2.7832 | 6.4954 | 6.6016 | 6.6399 |
| (0.167, −0.333, 0.25) | 2.7051 | 2.7512 | 2.7831 | 6.5000 | 6.5623 | 6.6182 |
| (0.333, 0.5, 0.25) | 2.6947 | 2.7452 | 2.7831 | 6.5057 | 6.6048 | 6.6645 |
| (0.333, −0.333, 0.25) | 2.6978 | 2.7421 | 2.7819 | 6.5069 | 6.5749 | 6.6639 |
| (0, 0.167, −0.25) | 2.6998 | 2.7644 | 2.7818 | 6.4993 | 6.5462 | 6.5975 |
| (0.5, 0.333, 0.5) | 2.6978 | 2.7545 | 2.7793 | 6.5034 | 6.5929 | 6.7066 |
| (0.5, 0.333, 0.25) | 2.6809 | 2.7571 | 2.7782 | 6.4996 | 6.6310 | 6.6795 |
| (0.167, −0.333, 0.5) | 2.7083 | 2.7505 | 2.7766 | 6.4999 | 6.5322 | 6.6513 |
| (0.333, 0.5, 0.5) | 2.7057 | 2.7427 | 2.7761 | 6.5133 | 6.5581 | 6.6936 |
| (0.333, −0.333, 0.5) | 2.7051 | 2.7613 | 2.7647 | 6.5061 | 6.5587 | 6.6931 |
| (0.5, 0.5, 0.5) | 2.7133 | 2.7521 | 2.7634 | 6.5135 | 6.5734 | 6.7154 |

BoltzTraP2 returned 2.8105 eV for the valence band's top and 6.4674 eV for the conduction band's bottom. Their difference is a gap of 3.657 eV, against 3.670 eV in the run that relaxed the cell, which had rVV10 and other settings. A semilocal gap is too narrow, and a hybrid functional widens it by mixing in exact exchange. In separate runs in our DFT code, the dielectric-dependent hybrid of r²SCAN made this state's gap 2.065 eV wider than r²SCAN did, so for transport the two sides were moved that much further apart. That matters only for carriers that heat excites across it, and leaves the masses as they are.

A series can swing between its points, so 40 further k-points beside the edges were calculated and kept out of the fit:

| k | V1 calculated | V1 fitted | C1 calculated | C1 fitted |
| --- | --- | --- | --- | --- |
| (−0.012, 0.159, 0.257) | 2.7833 | 2.7833 | 6.4764 | 6.4764 |
| (−0.009, 0.185, 0.211) | 2.7838 | 2.7839 | 6.4741 | 6.4741 |
| (0.032, 0.12, 0.226) | 2.7875 | 2.7868 | 6.4830 | 6.4833 |
| (0.059, 0.205, 0.148) | 2.7866 | 2.7875 | 6.4812 | 6.4814 |
| (−0.012, 0.326, 0.007) | 2.7952 | 2.7952 | 6.4769 | 6.4768 |
| (−0.009, 0.352, −0.039) | 2.7981 | 2.7982 | 6.4804 | 6.4806 |
| (0.032, 0.286, −0.024) | 2.7937 | 2.7929 | 6.4837 | 6.4840 |
| (0.059, 0.371, −0.102) | 2.8021 | 2.8021 | 6.4907 | 6.4916 |
| (−0.012, 0.326, 0.257) | 2.7907 | 2.7908 | 6.4734 | 6.4735 |
| (−0.009, 0.352, 0.211) | 2.7938 | 2.7936 | 6.4735 | 6.4735 |
| (0.032, 0.286, 0.226) | 2.7900 | 2.7904 | 6.4757 | 6.4752 |
| (0.059, 0.371, 0.148) | 2.7976 | 2.7972 | 6.4814 | 6.4814 |
| (−0.012, 0.493, 0.007) | 2.8034 | 2.8034 | 6.4800 | 6.4800 |
| (−0.009, −0.481, −0.039) | 2.8032 | 2.8032 | 6.4800 | 6.4801 |
| (0.032, 0.453, −0.024) | 2.8034 | 2.8036 | 6.4818 | 6.4821 |
| (0.059, −0.462, −0.102) | 2.8017 | 2.8018 | 6.4793 | 6.4798 |
| (0.155, −0.341, −0.243) | 2.7844 | 2.7845 | 6.4744 | 6.4745 |
| (0.158, −0.315, −0.289) | 2.7802 | 2.7801 | 6.4757 | 6.4761 |
| (0.199, −0.38, −0.274) | 2.7847 | 2.7844 | 6.4836 | 6.4844 |
| (0.226, −0.295, −0.352) | 2.7729 | 2.7721 | 6.4856 | 6.4861 |
| (0.155, −0.174, −0.243) | 2.7747 | 2.7747 | 6.4760 | 6.4761 |
| (0.158, −0.148, −0.289) | 2.7742 | 2.7745 | 6.4795 | 6.4793 |
| (0.199, −0.214, −0.274) | 2.7718 | 2.7727 | 6.4780 | 6.4778 |
| (0.226, −0.129, −0.352) | 2.7770 | 2.7770 | 6.4851 | 6.4846 |
| (0.322, −0.007, 0.257) | 2.8034 | 2.8036 | 6.4974 | 6.4976 |
| (0.325, 0.019, 0.211) | 2.8010 | 2.8004 | 6.4984 | 6.4982 |
| (0.365, −0.047, 0.226) | 2.8017 | 2.8018 | 6.4984 | 6.4981 |
| (0.392, 0.038, 0.148) | 2.7958 | 2.7947 | 6.4970 | 6.4965 |
| (0.322, −0.007, −0.493) | 2.8045 | 2.8045 | 6.4856 | 6.4856 |
| (0.325, 0.019, 0.461) | 2.8067 | 2.8070 | 6.4864 | 6.4866 |
| (0.365, −0.047, 0.476) | 2.8061 | 2.8065 | 6.4861 | 6.4863 |
| (0.392, 0.038, 0.398) | 2.8087 | 2.8087 | 6.4858 | 6.4858 |
| (0.322, 0.159, −0.493) | 2.8041 | 2.8043 | 6.4881 | 6.4882 |
| (0.325, 0.185, 0.461) | 2.8026 | 2.8021 | 6.4900 | 6.4900 |
| (0.365, 0.12, 0.476) | 2.8065 | 2.8063 | 6.4860 | 6.4859 |
| (0.392, 0.205, 0.398) | 2.7988 | 2.7972 | 6.4916 | 6.4911 |
| (0.488, −0.007, −0.493) | 2.8104 | 2.8104 | 6.4821 | 6.4820 |
| (0.491, 0.019, 0.461) | 2.8101 | 2.8100 | 6.4823 | 6.4822 |
| (−0.468, −0.047, 0.476) | 2.8098 | 2.8101 | 6.4825 | 6.4824 |
| (−0.441, 0.038, 0.398) | 2.8059 | 2.8050 | 6.4827 | 6.4825 |

Over all the bands, weighted by how near each level is to its edge, the root mean square miss is 1.1 meV. The series overshoots the calculated edges by 7 meV at most.

### Valleys and band edges

A valley is a minimum of a band's distance from the gap. Minima with a barrier of under 15 meV between them count as one valley, which is placed at a point of symmetry if it holds one, and its depth is that of its lowest point. These lie within 0.3 eV of their edge. Copies are those that symmetry makes, less any that are joined in that way, and more copies or bands hold more carriers at the same energy.

| Carriers | k | Depth (eV) | Copies | Bands |
| --- | --- | --- | --- | --- |
| holes | (0.5, 0, 0.5) | 0.000 | 1 | 1 |
| holes | (0.5, 0, 0) | 0.036 | 1 | 1 |
| holes | (0.5, 0, 0.5) | 0.081 | 1 | 1 |
| holes | (0.5, 0, 0.5) | 0.102 | 1 | 1 |
| holes | (0.438, 0.271, 0.444) | 0.146 | 2 | 1 |
| holes | (0.5, 0.5, 0.5) | 0.197 | 1 | 1 |
| holes | (0, 0, 0) | 0.215 | 1 | 1 |
| holes | (0, 0.5, 0.5) | 0.238 | 1 | 2 |
| holes | (−0.333, −0.042, 0.167) | 0.291 | 2 | 1 |
| electrons | (0, 0.5, 0) | 0.000 | 1 | 1 |
| electrons | (0, 0, 0.5) | 0.057 | 1 | 1 |
| electrons | (0, 0, 0) | 0.115 | 1 | 1 |
| electrons | (0, 0, 0) | 0.235 | 1 | 1 |

The highest valence band is 0.05 eV wide among the calculated points, and the lowest conduction band 0.04 eV.

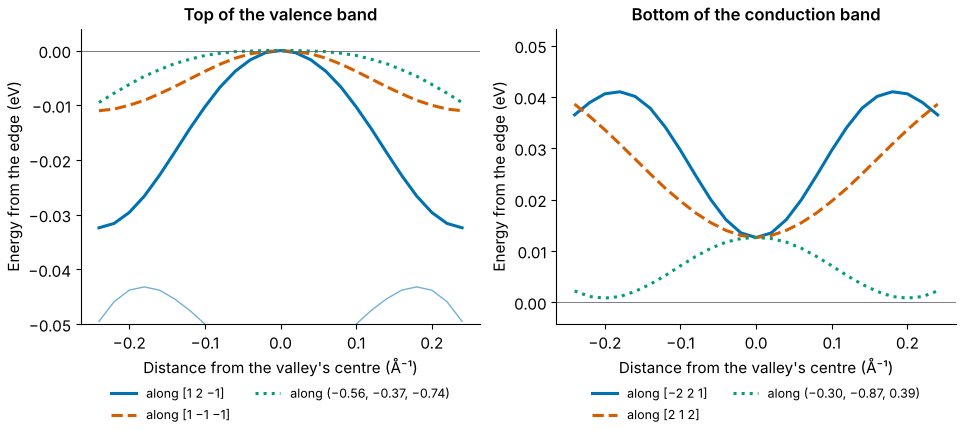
The interpolated bands of KRbTa3AuO9 (S25) near each edge, in r²SCAN, along the three principal axes of that side's conductivity. Thick lines are the band at the edge, and thin ones any of the next three that come into view. The two panels have their own scales.

The band at the holes' edge, in eV from that edge, through k = (0.5, 0, 0.5):

| Distance (Å⁻¹) | Along [1 2 −1] | Along [1 −1 −1] | Along (−0.56, −0.37, −0.74) |
| --- | --- | --- | --- |
| −0.24 | −0.0324 | −0.0110 | −0.0095 |
| −0.22 | −0.0316 | −0.0107 | −0.0078 |
| −0.20 | −0.0296 | −0.0100 | −0.0062 |
| −0.18 | −0.0266 | −0.0091 | −0.0047 |
| −0.16 | −0.0228 | −0.0079 | −0.0035 |
| −0.14 | −0.0186 | −0.0066 | −0.0024 |
| −0.12 | −0.0143 | −0.0052 | −0.0016 |
| −0.10 | −0.0103 | −0.0038 | −0.0009 |
| −0.08 | −0.0067 | −0.0025 | −0.0005 |
| −0.06 | −0.0038 | −0.0014 | −0.0002 |
| −0.04 | −0.0017 | −0.0006 | −0.0001 |
| −0.02 | −0.0004 | −0.0002 | 0.0000 |
| 0.00 | 0.0000 | 0.0000 | 0.0000 |
| 0.02 | −0.0004 | −0.0002 | 0.0000 |
| 0.04 | −0.0017 | −0.0006 | −0.0001 |
| 0.06 | −0.0038 | −0.0014 | −0.0002 |
| 0.08 | −0.0067 | −0.0025 | −0.0005 |
| 0.10 | −0.0103 | −0.0038 | −0.0009 |
| 0.12 | −0.0143 | −0.0052 | −0.0016 |
| 0.14 | −0.0186 | −0.0066 | −0.0024 |
| 0.16 | −0.0228 | −0.0079 | −0.0035 |
| 0.18 | −0.0266 | −0.0091 | −0.0047 |
| 0.20 | −0.0296 | −0.0100 | −0.0062 |
| 0.22 | −0.0316 | −0.0107 | −0.0078 |
| 0.24 | −0.0324 | −0.0110 | −0.0095 |

Its rise is its mean move away from the gap at ±0.04 Å⁻¹, and a parabola has m/mₑ = 3.81 eV Å² × k² over that rise. These masses are the fitted series' at this one point, and the next section's average over all the warm carriers. A rise that is smaller than the fit's miss of 1.1 meV gives only a rough one.

| Along | Rise (meV) | Mass (mₑ) |
| --- | --- | --- |
| [1 2 −1] | 1.70 | 3.6 |
| [1 −1 −1] | 0.60 | 10 |
| (−0.56, −0.37, −0.74) | 0.10 | flat |

The band at the electrons' edge, in eV from that edge, through k = (0, 0.5, 0):

| Distance (Å⁻¹) | Along [−2 2 1] | Along [2 1 2] | Along (−0.30, −0.87, 0.39) |
| --- | --- | --- | --- |
| −0.24 | 0.0365 | 0.0386 | 0.0022 |
| −0.22 | 0.0389 | 0.0362 | 0.0011 |
| −0.20 | 0.0406 | 0.0336 | 0.0008 |
| −0.18 | 0.0410 | 0.0308 | 0.0011 |
| −0.16 | 0.0401 | 0.0279 | 0.0021 |
| −0.14 | 0.0378 | 0.0250 | 0.0035 |
| −0.12 | 0.0341 | 0.0222 | 0.0052 |
| −0.10 | 0.0296 | 0.0197 | 0.0071 |
| −0.08 | 0.0247 | 0.0174 | 0.0089 |
| −0.06 | 0.0200 | 0.0155 | 0.0105 |
| −0.04 | 0.0161 | 0.0140 | 0.0117 |
| −0.02 | 0.0135 | 0.0130 | 0.0124 |
| 0.00 | 0.0126 | 0.0126 | 0.0126 |
| 0.02 | 0.0135 | 0.0130 | 0.0124 |
| 0.04 | 0.0161 | 0.0140 | 0.0117 |
| 0.06 | 0.0200 | 0.0155 | 0.0105 |
| 0.08 | 0.0247 | 0.0174 | 0.0089 |
| 0.10 | 0.0296 | 0.0197 | 0.0071 |
| 0.12 | 0.0341 | 0.0222 | 0.0052 |
| 0.14 | 0.0378 | 0.0250 | 0.0035 |
| 0.16 | 0.0401 | 0.0279 | 0.0021 |
| 0.18 | 0.0410 | 0.0308 | 0.0011 |
| 0.20 | 0.0406 | 0.0336 | 0.0008 |
| 0.22 | 0.0389 | 0.0362 | 0.0011 |
| 0.24 | 0.0365 | 0.0386 | 0.0022 |

Its rises and masses are found in the same way.

| Along | Rise (meV) | Mass (mₑ) |
| --- | --- | --- |
| [−2 2 1] | 3.50 | 1.7 |
| [2 1 2] | 1.40 | 4.4 |
| (−0.30, −0.87, 0.39) | −0.90 | bends towards the gap |

### Effective masses

The mass that counts for conduction averages over every valley and band that the carriers occupy. With one time τ between collisions, σ = ne²τ/m, so the calculated σ/τ and n give the tensor 1/m without any knowledge of τ.

For holes at 300 K, BoltzTraP2 returned these densities and conductivities, with σ/τ in 10¹⁶ S/(m s):

| Fermi level into the band (eV) | Holes per cm³ | xx | xy | xz | yy | yz | zz |
| --- | --- | --- | --- | --- | --- | --- | --- |
| −0.300 | 1.16×10¹⁶ | 0.0004 | 0.0001 | −0.0001 | 0.0014 | −0.0005 | 0.0007 |
| −0.280 | 2.52×10¹⁶ | 0.0010 | 0.0001 | −0.0001 | 0.0030 | −0.0012 | 0.0016 |
| −0.260 | 5.46×10¹⁶ | 0.0021 | 0.0002 | −0.0003 | 0.0066 | −0.0026 | 0.0034 |
| −0.240 | 1.18×10¹⁷ | 0.0045 | 0.0005 | −0.0006 | 0.0142 | −0.0056 | 0.0073 |
| −0.220 | 2.57×10¹⁷ | 0.0097 | 0.0011 | −0.0014 | 0.0309 | −0.0121 | 0.0158 |
| −0.200 | 5.56×10¹⁷ | 0.0211 | 0.0025 | −0.0030 | 0.0669 | −0.0261 | 0.0343 |
| −0.180 | 1.21×10¹⁸ | 0.0458 | 0.0053 | −0.0064 | 0.1449 | −0.0566 | 0.0744 |
| −0.160 | 2.61×10¹⁸ | 0.0991 | 0.0116 | −0.0139 | 0.3139 | −0.1226 | 0.1611 |
| −0.140 | 5.66×10¹⁸ | 0.2145 | 0.0250 | −0.0301 | 0.6792 | −0.2653 | 0.3487 |
| −0.120 | 1.22×10¹⁹ | 0.4633 | 0.0537 | −0.0651 | 1.4666 | −0.5727 | 0.7529 |
| −0.100 | 2.64×10¹⁹ | 0.9963 | 0.1146 | −0.1406 | 3.1529 | −1.2307 | 1.6188 |
| −0.080 | 5.66×10¹⁹ | 2.1233 | 0.2397 | −0.3019 | 6.7142 | −2.6191 | 3.4485 |

Between those rows, the 1.0×10¹⁷ holes per cm³ of a net doping of 10¹⁷ have this σ/τ, in the same unit:

```
    0.003798     0.000444    -0.000532
    0.000444     0.012026    -0.004697
   -0.000532    -0.004697     0.006173
```

Dividing by ne²/mₑ = 0.2818, also in that unit, gives 1/m in 1/mₑ:

```
    0.01348     0.00157    -0.00189
    0.00157     0.04268    -0.01667
   -0.00189    -0.01667     0.02191
```

Its principal masses are 19 along [1 2 −1], over 30 along [1 −1 −1] and over 30 along (0.56, 0.37, 0.74). The conductivity mass of grains side by side is their harmonic mean, 38.4 mₑ, which says only that the band is flat and its carriers are localised. The Fermi level lies 0.244 eV from the edge, inside the gap, where one parabolic band of free electrons would hold 1.97×10¹⁵ per cm³. The density-of-states mass is therefore (1.00×10¹⁷/1.97×10¹⁵)^(2/3) = 13.7 mₑ.

With four different tenths of the k-points left out of the fit, though never the two at the edges, the conductivity mass is 39.22, 38.89, 39.27 and 38.79. Its largest change, 0.83 mₑ, is taken as the error from the sampling.

For electrons at 300 K, BoltzTraP2 returned these densities and conductivities, with σ/τ in 10¹⁶ S/(m s):

| Fermi level into the band (eV) | Electrons per cm³ | xx | xy | xz | yy | yz | zz |
| --- | --- | --- | --- | --- | --- | --- | --- |
| −0.290 | 1.08×10¹⁶ | 0.0017 | −0.0005 | −0.0002 | 0.0008 | 0.0004 | 0.0012 |
| −0.270 | 2.34×10¹⁶ | 0.0037 | −0.0011 | −0.0004 | 0.0018 | 0.0008 | 0.0026 |
| −0.250 | 5.08×10¹⁶ | 0.0079 | −0.0024 | −0.0008 | 0.0039 | 0.0018 | 0.0056 |
| −0.230 | 1.10×10¹⁷ | 0.0172 | −0.0051 | −0.0017 | 0.0083 | 0.0039 | 0.0122 |
| −0.210 | 2.39×10¹⁷ | 0.0373 | −0.0111 | −0.0037 | 0.0181 | 0.0085 | 0.0265 |
| −0.190 | 5.17×10¹⁷ | 0.0807 | −0.0240 | −0.0081 | 0.0392 | 0.0185 | 0.0573 |
| −0.170 | 1.12×10¹⁸ | 0.1749 | −0.0520 | −0.0175 | 0.0849 | 0.0400 | 0.1242 |
| −0.150 | 2.43×10¹⁸ | 0.3788 | −0.1125 | −0.0380 | 0.1839 | 0.0867 | 0.2690 |
| −0.130 | 5.25×10¹⁸ | 0.8191 | −0.2430 | −0.0820 | 0.3976 | 0.1877 | 0.5817 |
| −0.110 | 1.14×10¹⁹ | 1.7662 | −0.5232 | −0.1764 | 0.8570 | 0.4054 | 1.2547 |
| −0.090 | 2.45×10¹⁹ | 3.7859 | −1.1175 | −0.3759 | 1.8355 | 0.8718 | 2.6906 |
| −0.070 | 5.23×10¹⁹ | 8.0137 | −2.3476 | −0.7860 | 3.8779 | 1.8579 | 5.7006 |

Between those rows, the 1.0×10¹⁷ electrons per cm³ of a net doping of 10¹⁷ have this σ/τ, in the same unit:

```
    0.015618    -0.004640    -0.001567
   -0.004640     0.007584     0.003575
   -0.001567     0.003575     0.011090
```

Dividing by ne²/mₑ = 0.2818, also in that unit, gives 1/m in 1/mₑ:

```
    0.05542    -0.01647    -0.00556
   -0.01647     0.02691     0.01268
   -0.00556     0.01268     0.03936
```

Its principal masses are 15 along [2 −2 −1], 26 along [2 1 2] and over 30 along (0.30, 0.87, −0.39). The conductivity mass of grains side by side is their harmonic mean, 24.7 mₑ. The Fermi level lies 0.232 eV from the edge, inside the gap, where one parabolic band of free electrons would hold 3.12×10¹⁵ per cm³. The density-of-states mass is therefore (1.00×10¹⁷/3.12×10¹⁵)^(2/3) = 10.1 mₑ.

With four different tenths of the k-points left out of the fit, though never the two at the edges, the conductivity mass is 24.83, 24.65, 24.58 and 25.45. Its largest change, 0.80 mₑ, is taken as the error from the sampling. BoltzTraP2's four fits and sums, for both carriers, took 15 s on 4 CPUs (AMD EPYC).

Hotter carriers reach further from the edge, where a band is no longer a parabola and other valleys begin:

| Carriers | T (K) | Lightest | Middle | Heaviest | Conductivity mass | Density-of-states mass |
| --- | --- | --- | --- | --- | --- | --- |
| holes | 300 | 19.2 | over 30 | over 30 | over 30 | 13.7 |
| holes | 600 | over 30 | over 30 | over 30 | over 30 | 11.2 |
| holes | 900 | over 30 | over 30 | over 30 | over 30 | 9.88 |
| electrons | 300 | 14.9 | 25.5 | over 30 | 24.7 | 10.1 |
| electrons | 600 | 21.0 | 24.6 | over 30 | over 30 | 7.99 |
| electrons | 900 | 21.8 | 26.4 | over 30 | over 30 | 6.70 |

### The undoped crystal

A band holds carriers as N = 2(m kT/2πħ²)^(3/2) levels at its edge would, with m the density-of-states mass above. Heat then excites nᵢ = √(N_c N_v) exp(−E_g/2kT) of each kind. The gap is 3.657 + 2.065 = 5.722 eV, with the correction from the dielectric-dependent hybrid of r²SCAN, and is kept at its value for atoms at rest. Hybrids differ in how much exact exchange they mix in, and so in the gap. In the calculation of this polymorph's optics, HSE06 widens it by 4.638 − 3.669 = 0.969 eV. That would multiply nᵢ at 300 K by exp((2.065 − 0.969) eV/2kT), which is about 1.6×10⁹, and shows how uncertain nᵢ is.

| T (K) | N_c (per cm³) | N_v (per cm³) | E_g/2kT | nᵢ (per cm³) | Fermi level above the valence top (eV) |
| --- | --- | --- | --- | --- | --- |
| 300 | 8.05×10²⁰ | 1.27×10²¹ | 110.67 | 8.79×10⁻²⁸ | 2.867 |
| 600 | 1.60×10²¹ | 2.64×10²¹ | 55.33 | 0.00192 | 2.874 |
| 900 | 2.26×10²¹ | 4.05×10²¹ | 36.89 | 2.89×10⁵ | 2.884 |

### Limits

A mass's error bar is its largest change when a tenth of the k-points is left out of the fit. That covers the sampling alone, and not the functional or the model. Spin–orbit coupling is left out of S25, though heavy elements make up much of a band edge in the run that relaxed the cell, so that side's mass is uncertain. No Boltzmann mobility is given for holes. The holes' conductivity mass is over 3 electron masses, so they would go only about an atomic spacing between collisions, and band transport doesn't describe them. No Boltzmann mobility is given for electrons. The electrons' conductivity mass is over 3 electron masses, so they would go only about an atomic spacing between collisions, and band transport doesn't describe them. Whether the crystal can be doped is a question for its defects.
